# Simulated properties of Fe5Pd4O2F14, polymorph S6

The nominal charges in Fe5Pd4O2F14 are Fe +2, Pd +2, O -2 and F -1. A structure search gave the polymorphs and their orderings their names. “The learned potential” is the interatomic potential of that search. Our DFT code, like VASP, is a plane-wave DFT code. These logs supplement a report on the compound, whose other calculations supply the inputs that aren't derived here.

S6, an ordered state, as relaxed in r²SCAN+rVV10 with no U, in fractional coordinates:
P-1; a 5.376, b 5.448, c 26.561, α 91.9, β 91.6, γ 119.5
Fe 2i 0.905 0.709 0.144
Fe 2i 0.886 0.753 0.644
Fe 2i 0.193 0.363 0.073
Fe 1f 0.500 0.000 0.500
Fe 2i 0.184 0.359 0.573
Fe 1d 0.500 0.000 0.000
Pd 2i 0.630 0.432 0.754
Pd 2i 0.868 0.070 0.248
Pd 2i 0.131 0.432 0.748
Pd 2i 0.358 0.065 0.249
O 2i 0.293 0.273 0.799
O 2i 0.063 0.409 0.297
F 2i 0.694 0.787 0.983
F 2i 0.703 0.397 0.483
F 2i 0.763 0.927 0.463
F 2i 0.617 0.859 0.676
F 2i 0.359 0.759 0.058
F 2i 0.022 0.028 0.906
F 2i 0.873 0.362 0.391
F 2i 0.590 0.543 0.595
F 2i 0.840 0.286 0.038
F 2i 0.293 0.985 0.175
F 2i 0.949 0.545 0.865
F 2i 0.226 0.878 0.442
F 2i 0.543 0.441 0.109
F 2i 0.131 0.143 0.635
Fe has 5 or 6 O/F at 1.88–2.01 Å; Pd has 2 O/F at 1.99–2.03 Å.
By those neighbours, the Fe polyhedra share corners with one another and form sheets; the Pd polyhedra share corners with one another and form isolated groups and sheets. All the bonds between cations and anions together form a three-dimensional network.

A calculation below may use another cell or other axes, or relax the structure again.

## Magnetism of Fe5Pd4O2F14, polymorph S6

These runs look for the magnetic ground state. They fix a Hubbard U, try several fillings of the open shells, and go on to compare spin orders where there are any to compare.

Starting structure, polymorph S6, as r²SCAN+rVV10 relaxed it
atoms  volume (Å³ an atom)
50     13.517

Our DFT code, linear response in r²SCAN+U, polymorph S6, in a first state, with U in = Fe 4.0 eV, Pd 4.0 eV, cell repeated 1×1×1
Crystal: 50 atoms, lattice volume = 675.840 Å³
Fe (atom 32 and its equivalents): n₀ = 5.6701, χ₀ = -0.2903 eV⁻¹, χ = -0.1174 eV⁻¹, U = 5.067 eV
Fe (atom 33 and its equivalents): n₀ = 5.6701, χ₀ = -0.2904 eV⁻¹, χ = -0.1174 eV⁻¹, U = 5.065 eV
Fe (atom 34 and its equivalents): n₀ = 5.6852, χ₀ = -0.3456 eV⁻¹, χ = -0.1242 eV⁻¹, U = 5.149 eV
Fe (atom 35 and its equivalents): n₀ = 5.6849, χ₀ = -0.3441 eV⁻¹, χ = -0.1241 eV⁻¹, U = 5.146 eV
Fe (atom 36 and its equivalents): n₀ = 5.5474, χ₀ = -0.3378 eV⁻¹, χ = -0.1159 eV⁻¹, U = 5.645 eV
Fe (atom 37 and its equivalents): n₀ = 5.5966, χ₀ = -0.7591 eV⁻¹, χ = -0.1218 eV⁻¹, U = 6.896 eV
Fe (atom 38 and its equivalents): n₀ = 5.5455, χ₀ = -0.3037 eV⁻¹, χ = -0.1140 eV⁻¹, U = 5.447 eV
Fe (atom 39 and its equivalents): n₀ = 5.5478, χ₀ = -0.3408 eV⁻¹, χ = -0.1162 eV⁻¹, U = 5.652 eV
Fe (atom 40 and its equivalents): n₀ = 5.6028, χ₀ = -0.7375 eV⁻¹, χ = -0.1228 eV⁻¹, U = 6.784 eV
Fe (atom 41 and its equivalents): n₀ = 5.5455, χ₀ = -0.3029 eV⁻¹, χ = -0.1139 eV⁻¹, U = 5.446 eV
Pd (atom 42 and its equivalents): n₀ = 9.2205, χ₀ = -0.2187 eV⁻¹, χ = -0.1135 eV⁻¹, U = 4.232 eV
Pd (atom 43 and its equivalents): n₀ = 9.2355, χ₀ = -0.2100 eV⁻¹, χ = -0.1098 eV⁻¹, U = 4.322 eV
Pd (atom 44 and its equivalents): n₀ = 9.2470, χ₀ = -0.2202 eV⁻¹, χ = -0.1111 eV⁻¹, U = 4.484 eV
Pd (atom 45 and its equivalents): n₀ = 9.0408, χ₀ = -0.1981 eV⁻¹, χ = -0.1137 eV⁻¹, U = 3.727 eV
Pd (atom 46 and its equivalents): n₀ = 9.2354, χ₀ = -0.2101 eV⁻¹, χ = -0.1098 eV⁻¹, U = 4.325 eV
Pd (atom 47 and its equivalents): n₀ = 9.2205, χ₀ = -0.2185 eV⁻¹, χ = -0.1134 eV⁻¹, U = 4.230 eV
Pd (atom 48 and its equivalents): n₀ = 9.2470, χ₀ = -0.2202 eV⁻¹, χ = -0.1112 eV⁻¹, U = 4.482 eV
Pd (atom 49 and its equivalents): n₀ = 9.0407, χ₀ = -0.1987 eV⁻¹, χ = -0.1140 eV⁻¹, U = 3.716 eV

Our DFT code, linear response in r²SCAN+U, polymorph S6, in the lowest state of an earlier search, with U in = Fe 5.63 eV, Pd 4.19 eV, cell repeated 1×1×1
Crystal: 50 atoms, lattice volume = 675.840 Å³
The response gave no U.

Mean energy of the shell's filled levels (eV), polymorph S6, and the U at which r²SCAN+U meets HSE06: U in + (HSE06 − at U in) / (at U in + 1 − at U in)
element  measured from                      HSE06   at U in  at U in + 1  U (eV)
Fe       the mean of the filled F p levels  -1.279  -3.977   -4.702       1.91
Pd       the mean of the filled F p levels  3.023   2.003    1.832        none

Our DFT code, linear response in r²SCAN+U, polymorph S6, in the lowest state of an earlier search, with U in = Fe 1.91 eV, Pd 4.19 eV, cell repeated 1×1×1
Crystal: 50 atoms, lattice volume = 675.840 Å³
Fe (atom 32 and its equivalents): n₀ = 5.7513, χ₀ = -0.3879 eV⁻¹, χ = -0.1302 eV⁻¹, U = 5.100 eV
Fe (atom 33 and its equivalents): n₀ = 5.7513, χ₀ = -0.3689 eV⁻¹, χ = -0.1298 eV⁻¹, U = 4.992 eV
Fe (atom 34 and its equivalents): n₀ = 5.7476, χ₀ = -0.3739 eV⁻¹, χ = -0.1282 eV⁻¹, U = 5.125 eV
Fe (atom 35 and its equivalents): n₀ = 5.7474, χ₀ = -0.3741 eV⁻¹, χ = -0.1282 eV⁻¹, U = 5.125 eV
Fe (atom 36 and its equivalents): n₀ = 5.6238, χ₀ = -0.4431 eV⁻¹, χ = -0.1281 eV⁻¹, U = 5.544 eV
Fe (atom 37 and its equivalents): n₀ = 5.6402, χ₀ = -0.5324 eV⁻¹, χ = -0.1281 eV⁻¹, U = 5.932 eV
Fe (atom 38 and its equivalents): n₀ = 5.6256, χ₀ = -0.4589 eV⁻¹, χ = -0.1278 eV⁻¹, U = 5.637 eV
Fe (atom 39 and its equivalents): n₀ = 5.6240, χ₀ = -0.4445 eV⁻¹, χ = -0.1282 eV⁻¹, U = 5.546 eV
Fe (atom 40 and its equivalents): n₀ = 5.6364, χ₀ = -0.4997 eV⁻¹, χ = -0.1275 eV⁻¹, U = 5.864 eV
Fe (atom 41 and its equivalents): n₀ = 5.6256, χ₀ = -0.4579 eV⁻¹, χ = -0.1278 eV⁻¹, U = 5.635 eV
Pd (atom 42 and its equivalents): n₀ = 9.2091, χ₀ = -0.2225 eV⁻¹, χ = -0.1113 eV⁻¹, U = 4.533 eV
Pd (atom 43 and its equivalents): n₀ = 9.2344, χ₀ = -0.2299 eV⁻¹, χ = -0.1114 eV⁻¹, U = 4.662 eV
Pd (atom 44 and its equivalents): n₀ = 9.2472, χ₀ = -0.2194 eV⁻¹, χ = -0.1122 eV⁻¹, U = 4.362 eV
Pd (atom 45 and its equivalents): n₀ = 9.0394, χ₀ = -0.1938 eV⁻¹, χ = -0.1123 eV⁻¹, U = 3.744 eV
Pd (atom 46 and its equivalents): n₀ = 9.2344, χ₀ = -0.2299 eV⁻¹, χ = -0.1114 eV⁻¹, U = 4.663 eV
Pd (atom 47 and its equivalents): n₀ = 9.2091, χ₀ = -0.2227 eV⁻¹, χ = -0.1113 eV⁻¹, U = 4.534 eV
Pd (atom 48 and its equivalents): n₀ = 9.2474, χ₀ = -0.2196 eV⁻¹, χ = -0.1122 eV⁻¹, U = 4.361 eV
Pd (atom 49 and its equivalents): n₀ = 9.0393, χ₀ = -0.1938 eV⁻¹, χ = -0.1123 eV⁻¹, U = 3.744 eV

Our DFT code, linear response in r²SCAN+U, polymorph S6, in the lowest state of the search below, with U in = Fe 5.45 eV, Pd 4.33 eV, cell repeated 1×1×1
Crystal: 50 atoms, lattice volume = 675.840 Å³
The response gave no U.



Occupation-matrix control in r²SCAN+U, polymorph S6, Fe with 6 electrons: 9 of 9 starts converged (the shell has 5 high-spin fillings), and the lowest 9 are listed. Heights are counted from the state that the search began with, which lies below them all
start                         above lowest (eV an ion)  gap (eV)  moments (μB)
↑ z2 xz yz x2-y2 xy, ↓ yz     0.0004                    0.00      O |m| 0.12 to 0.12 F |m| 0.06 to 0.13 Fe |m| 3.98 to 4.18 Pd |m| 0.07 to 0.35
↑ z2 xz yz x2-y2 xy, ↓ xz     0.0004                    0.00      O |m| 0.12 to 0.12 F |m| 0.06 to 0.13 Fe |m| 3.98 to 4.18 Pd |m| 0.07 to 0.35
↑ z2 xz yz x2-y2 xy, ↓ xy     0.0007                    0.00      O |m| 0.11 to 0.13 F |m| 0.06 to 0.13 Fe |m| 3.98 to 4.18 Pd |m| 0.07 to 0.35
↑ z2 xz yz x2-y2 xy, ↓ z2     0.0008                    0.00      O |m| 0.12 to 0.12 F |m| 0.06 to 0.13 Fe |m| 3.98 to 4.18 Pd |m| 0.07 to 0.35
↑ z2 xz yz x2-y2 xy, ↓ x2-y2  0.0023                    0.00      O |m| 0.12 to 0.12 F |m| 0.06 to 0.13 Fe |m| 3.99 to 4.17 Pd |m| 0.17 to 0.32
↑ xz yz x2-y2 xy, ↓ yz xy     0.7648                    0.00      O |m| 0.10 to 0.12 F |m| 0.03 to 0.11 Fe |m| 0.34 to 4.18 Pd |m| 0.00 to 0.27
↑ xz yz x2-y2 xy, ↓ xz yz     0.7817                    0.00      O |m| 0.10 to 0.12 F |m| 0.03 to 0.11 Fe |m| 0.32 to 4.18 Pd |m| 0.00 to 0.30
↑ xz yz xy, ↓ xz yz xy        1.7774                    0.00      O |m| 0.00 to 0.12 Fe |m| 0.02 to 4.01 Pd |m| 0.02 to 0.24
↑ xz yz x2-y2, ↓ xz yz x2-y2  2.0076                    0.00      Fe |m| 0.03 to 1.44 Pd |m| 0.00 to 0.25

Occupation-matrix control in r²SCAN+U, polymorph S6, Pd with 9 electrons on six of the cell's eight Pd ions, over which the whole cell's energy is shared, while the others start as they last ended: 5 of 5 starts converged (the shell has 5 high-spin fillings), and the lowest 5 are listed. Heights are counted from the state that the search began with, which lies below them all
start                                  above lowest (eV an ion)  gap (eV)  moments (μB)
↑ z2 xz yz x2-y2 xy, ↓ z2 xz x2-y2 xy  0.0038                    0.00      O |m| 0.12 to 0.12 F |m| 0.06 to 0.13 Fe |m| 3.99 to 4.17 Pd |m| 0.17 to 0.32
↑ z2 xz yz x2-y2 xy, ↓ z2 xz yz xy     0.0038                    0.00      O |m| 0.12 to 0.12 F |m| 0.06 to 0.13 Fe |m| 3.99 to 4.17 Pd |m| 0.17 to 0.32
↑ z2 xz yz x2-y2 xy, ↓ xz yz x2-y2 xy  0.0106                    0.00      O |m| 0.12 to 0.13 F |m| 0.07 to 0.13 Fe |m| 4.00 to 4.17 Pd |m| 0.18 to 0.32
↑ z2 xz yz x2-y2 xy, ↓ z2 yz x2-y2 xy  0.0106                    0.00      O |m| 0.12 to 0.13 F |m| 0.07 to 0.13 Fe |m| 4.00 to 4.17 Pd |m| 0.18 to 0.32
↑ z2 xz yz x2-y2 xy, ↓ z2 xz yz x2-y2  0.0106                    0.00      O |m| 0.12 to 0.13 F |m| 0.07 to 0.13 Fe |m| 4.00 to 4.17 Pd |m| 0.18 to 0.32

Occupation-matrix control in r²SCAN+U, polymorph S6, Pd with 8 electrons on two of the cell's eight Pd ions, over which the whole cell's energy is shared, while the others start as they last ended: 12 of 12 starts converged (the shell has 10 high-spin fillings), and the lowest 10 are listed. Heights are counted from the state that the search began with, which lies below them all
start                               above lowest (eV an ion)  gap (eV)  moments (μB)
↑ z2 xz yz x2-y2 xy, ↓ xz x2-y2 xy  0.0011                    0.00      O |m| 0.12 to 0.12 F |m| 0.06 to 0.13 Fe |m| 3.98 to 4.18 Pd |m| 0.06 to 0.35
↑ z2 xz yz x2-y2 xy, ↓ z2 x2-y2 xy  0.0020                    0.00      O |m| 0.12 to 0.12 F |m| 0.06 to 0.13 Fe |m| 3.98 to 4.18 Pd |m| 0.07 to 0.35
↑ z2 xz yz x2-y2 xy, ↓ xz yz x2-y2  0.0024                    0.00      O |m| 0.12 to 0.12 F |m| 0.06 to 0.13 Fe |m| 3.98 to 4.17 Pd |m| 0.06 to 0.35
↑ z2 xz yz x2-y2 xy, ↓ yz x2-y2 xy  0.0044                    0.00      O |m| 0.12 to 0.12 F |m| 0.06 to 0.13 Fe |m| 3.98 to 4.18 Pd |m| 0.07 to 0.35
↑ z2 xz yz x2-y2 xy, ↓ z2 yz xy     0.0183                    0.00      O |m| 0.12 to 0.14 F |m| 0.06 to 0.13 Fe |m| 3.98 to 4.18 Pd |m| 0.06 to 0.35
↑ z2 xz yz x2-y2 xy, ↓ z2 xz x2-y2  0.0183                    0.00      O |m| 0.12 to 0.14 F |m| 0.06 to 0.13 Fe |m| 3.98 to 4.18 Pd |m| 0.06 to 0.35
↑ z2 xz yz x2-y2 xy, ↓ z2 yz x2-y2  0.0186                    0.00      O |m| 0.12 to 0.14 F |m| 0.06 to 0.13 Fe |m| 3.98 to 4.18 Pd |m| 0.06 to 0.35
↑ z2 xz yz x2-y2 xy, ↓ z2 xz xy     0.0330                    0.00      O |m| 0.13 to 0.14 F |m| 0.07 to 0.13 Fe |m| 4.00 to 4.17 Pd |m| 0.15 to 0.35
↑ z2 xz yz x2-y2 xy, ↓ z2 xz yz     0.0330                    0.00      O |m| 0.13 to 0.14 F |m| 0.07 to 0.13 Fe |m| 4.00 to 4.17 Pd |m| 0.15 to 0.35
↑ z2 yz x2-y2 xy, ↓ z2 yz x2-y2 xy  0.0330                    0.00      O |m| 0.13 to 0.14 F |m| 0.07 to 0.13 Fe |m| 4.00 to 4.17 Pd |m| 0.15 to 0.35

U-ramping in r²SCAN+U, polymorph S6
share of U  E (eV)         gap (eV)
0           -125697.38715  0.0
0.1         -125694.39842  0.0
0.2         -125691.47283  0.0
0.4         -125685.80359  0.0
0.6         -125680.37387  0.0
0.8         -125675.19853  0.0
1           -125670.3308   0.0

The routes to the ground state at that U, polymorph S6. Each is named for its start, which the run is free to leave. The fillings tried have the nominal charge's count of electrons, or one within an electron of it. Where none of them beat the state that the search began with, an element's lowest filling is that state's
route                          E (eV)         gap (eV)  moments (μB)
lowest of all                  -125670.33557  0.0       O +0.12,+0.12,+0.11,+0.11 F |m| 0.06 to 0.13 Fe |m| 3.99 to 4.17 Pd -0.16,-0.08,-0.30,+0.30,-0.08,-0.16,-0.30,+0.30
each element's lowest filling  -125670.26948  0.0       O +0.13,+0.13,+0.14,+0.14 F |m| 0.07 to 0.13 Fe |m| 4.00 to 4.17 Pd -0.30,-0.15,+0.21,+0.35,-0.15,-0.30,+0.21,+0.35
Our code's search              -125670.29798  0.0       O +0.12,+0.12,+0.11,+0.12 F |m| 0.03 to 0.13 Fe |m| 3.76 to 4.20 Pd -0.18,-0.04,-0.26,+0.22,-0.09,-0.12,-0.16,+0.30
U-ramping                      -125670.3308   0.0       O +0.12,+0.12,+0.12,+0.12 F |m| 0.06 to 0.13 Fe |m| 3.98 to 4.17 Pd -0.35,-0.06,-0.10,+0.30,-0.06,-0.35,-0.10,+0.30

Unlike fillings after relaxation of the cell and atoms in r²SCAN+U+D4, polymorph S6. The spin orders are calculated on filling 1
state      atoms  volume (Å³ an atom)  space group  E (eV)         gap (eV)  moments (μB)
filling 1  50     14.222               P1           -125674.72842  0.0       O +0.10,+0.11,+0.11,+0.09 F |m| 0.11 to 0.13 Fe |m| 3.98 to 4.21 Pd -0.51,-0.19,-0.48,+0.67,-0.25,-0.52,-0.22,+0.65
filling 2  50     13.72                P1           -125667.34217  0.0       O +0.10,+0.07,+0.07,+0.10 F |m| 0.02 to 0.12 Fe |m| 0.02 to 4.10 Pd -0.04,+0.09,-0.04,+0.02,+0.00,+0.11,+0.10,+0.15

The same in HSE06+D4, polymorph S6
state      E (eV)         gap (eV)  moments (μB)
filling 1  -125504.44176  0.0       O +0.14,+0.13,+0.13,+0.13 F |m| 0.12 to 0.16 Fe |m| 3.91 to 4.17 Pd -0.30,-0.10,-0.18,+0.42,-0.12,-0.34,-0.12,+0.43
filling 2  -125497.55332  0.0       O +0.13,+0.10,+0.09,+0.12 F |m| 0.03 to 0.13 Fe |m| 0.06 to 4.05 Pd +0.02,-0.05,+0.02,-0.01,+0.02,-0.07,-0.07,+0.02

The primitive cell to which the supercells and wavevectors below refer, and its spins, polymorph S6
a =   5.4319  -0.0021  -0.0019  (Å; length 5.432)
b =  -2.7142   4.7677  -0.0023  (Å; length 5.486)
c =  -0.7002  -1.4528  27.4659  (Å; length 27.513)
element  fractional position   moment (μB)
Fe       0.1069 0.0524 0.3882  +4.00
Fe       0.2878 0.6119 0.0990  +3.98
Fe       0.0611 0.0808 0.8885  +3.98
Fe       0.3119 0.5910 0.5980  +4.00
Fe       0.3912 0.6928 0.3170  +4.18
Fe       0.6859 0.3359 0.7433  +4.21
Fe       0.3731 0.6973 0.8168  +4.18
Fe       0.0043 0.9711 0.1700  +4.18
Fe       0.6980 0.3320 0.2435  +4.21
Fe       0.9990 0.9753 0.6697  +4.18
Pd       0.8182 0.7781 0.9975  -0.51
Pd       0.3179 0.7755 0.9894  -0.48
Pd       0.5615 0.3903 0.4936  +0.67
Pd       0.5645 0.8893 0.4891  -0.52
Pd       0.8223 0.2779 0.9940  +0.65
smaller moments, which no order below turns over: Pd -0.19, Pd -0.25, Pd -0.23

Collinear spin orders in r²SCAN+U, polymorph S6: the lowest 11 of 11, each against parallel spins in its own supercell (rows of the matrix on the primitive cell)
supercell    spins                           above parallel (meV a primitive cell)  gap (eV)
200/010/001  ddddddududduuuuduuduududuuuuud  -891.974                               0.00
200/010/001  uduuddduuduuduududuuuudddddddd  -887.202                               0.00
200/010/001  ududuuuudduduuududududdudduddd  -867.879                               0.00
200/010/001  dduuuudduddduuduuuuuudduuuuddu  -833.026                               0.00
200/010/001  udduuddddududddduuduuuudduuuuu  -793.044                               0.00
200/010/001  dddduuududdududuuuuddddduuduuu  -762.921                               0.00
200/010/001  uuuuudududududdddduddddudduduu  -749.070                               0.34
200/010/001  dddduduudududuuuuuududduduuudd  -694.922                               0.00
200/010/001  dduudddudduuudduuuuuuuduuddduu  -693.720                               0.00
200/010/001  uuuduuuddududddduduuuuudduduuu  -667.626                               0.00
200/010/001  ududuuduudduududududduddududdu  -595.598                               0.00

The order that is called the lowest from here on, polymorph S6
ddddddududduuuuduuduududuuuuud in 200/010/001

Orders of polymorph S6 that are left out of that ranking and of the fit
supercell    spins            above parallel (meV a primitive cell)  why
100/010/001  dduuuududduddud  -802.203                               A shell's filling changed, in it or in its cell's parallel start.
100/010/001  dddddddddduduuu  -314.767                               A shell's filling changed, in it or in its cell's parallel start.
100/010/001  uuuududdudddddd  -1263.639                              A shell's filling changed, in it or in its cell's parallel start.
100/010/001  dduuuddduuduudu  -454.848                               A shell's filling changed, in it or in its cell's parallel start.
100/010/001  uuddduuddududdu  -398.728                               A shell's filling changed, in it or in its cell's parallel start.
100/010/001  dduudduduuudduu  -425.968                               A shell's filling changed, in it or in its cell's parallel start.
100/010/001  uuuududduduuuuu  -754.970                               A shell's filling changed, in it or in its cell's parallel start.
100/010/001  ddduddddddddudu  -44.565                                A shell's filling changed, in it or in its cell's parallel start.
100/010/001  uuuudddddduudud  -348.808                               A shell's filling changed, in it or in its cell's parallel start.
100/010/001  uuuuuududdduudu  -612.519                               A shell's filling changed, in it or in its cell's parallel start.
100/010/001  dddduduuuuduudu  -647.512                               A shell's filling changed, in it or in its cell's parallel start.
100/010/001  udduuddduududuu  -232.667                               A shell's filling changed, in it or in its cell's parallel start.
100/010/001  ddduuudddududuu  -366.108                               A shell's filling changed, in it or in its cell's parallel start.
100/010/001  uddudduuddduudu  -762.267                               A shell's filling changed, in it or in its cell's parallel start.
100/010/001  uuuuddduduuuddu  -689.128                               A shell's filling changed, in it or in its cell's parallel start.
100/010/001  udududuuddduuuu  -382.494                               A shell's filling changed, in it or in its cell's parallel start.
100/010/001  ddduuuuuudddddd  -667.602                               A shell's filling changed, in it or in its cell's parallel start.
100/010/001  dddduuduuduuduu  -652.284                               A shell's filling changed, in it or in its cell's parallel start.
100/010/001  uddduuuduuuuddd  -254.920                               A shell's filling changed, in it or in its cell's parallel start.
100/010/001  uudddduduuddduu  -822.416                               A shell's filling changed, in it or in its cell's parallel start.
100/010/001  duudduuuudddddd  -515.240                               A shell's filling changed, in it or in its cell's parallel start.
100/010/001  dddduduudududud  -738.444                               A shell's filling changed, in it or in its cell's parallel start.
100/010/001  dduuuududdddddu  -847.797                               A shell's filling changed, in it or in its cell's parallel start.
100/010/001  dddduduududdudu  -707.728                               A shell's filling changed, in it or in its cell's parallel start.
100/010/001  uuuududdudduddd  -1029.249                              A shell's filling changed, in it or in its cell's parallel start.
100/010/001  dddduduududdduu  -871.277                               A shell's filling changed, in it or in its cell's parallel start.

Heisenberg fit, E = −Σ J s·s′ over pairs of unit spins within 7.0 Å, polymorph S6: 11 orders, rms energy 772.634 meV, rms miss of an order that is left out 53.845 meV
pair   distance (Å)  pairs a cell  J (meV)         error (meV)
Fe–Fe  3.60–3.76     20            -24.349         5.747
Fe–Fe  3.82–3.83     4             -5.071          11.233
Fe–Fe  4.96–5.15     14            not determined
Fe–Fe  5.17–5.20     4             not determined
Fe–Fe  5.43–5.49     30            1.083           1.621
Fe–Fe  5.99–6.01     4             not determined
Fe–Fe  6.20–6.21     2             not determined
Fe–Fe  6.46–6.61     14            not determined
Fe–Fe  6.66–6.79     12            not determined
Fe–Pd  3.16–3.16     1             not determined
Fe–Pd  3.44–3.57     6             -8.493          8.412
Fe–Pd  3.86–3.89     3             -26.726         8.025
Fe–Pd  4.09–4.24     3             -1.658          8.101
Fe–Pd  4.56–4.74     7             not determined
Fe–Pd  4.78–4.95     6             not determined
Fe–Pd  4.99–5.11     3             not determined
Fe–Pd  5.35–5.54     10            not determined
Fe–Pd  5.68–5.87     7             not determined
Fe–Pd  5.93–6.11     5             not determined
Fe–Pd  6.13–6.31     4             not determined
Fe–Pd  6.33–6.46     8             not determined
Fe–Pd  6.69–6.83     7             not determined
Fe–Pd  6.90–6.99     15            not determined
Pd–Pd  2.71–2.76     8             3.058           7.008
Pd–Pd  4.70–4.77     8             -2.848          4.848
Pd–Pd  5.43–5.49     15            -0.841          2.171

Classical Monte Carlo on the fitted couplings, without anisotropy, polymorph S6. Those that aren't determined keep the damped fit's own values. The order parameter m is the root of the spins' share in their strongest wavevector, and the other columns are the largest cell's. χ is from the net moment's mean square with nothing subtracted, so in a cell with a net moment it grows with the cell
T (K)  m, 1080 spins  m, 1920 spins  m, 4320 spins  C (k_B a spin)  χ (μB/T a spin)  net moment / saturation  wavevector
92.3   0.813          0.811          0.809          1.01            0.911            0.101                    0 0 0
122    0.753          0.751          0.747          1.16            0.601            0.094                    0 0 0
152    0.698          0.692          0.689          1.06            0.406            0.086                    0 0 0
201    0.582          0.588          0.583          1.32            0.183            0.066                    0 0 0
267    0.401          0.406          0.389          1.04            0.0418           0.036                    0 0 0
330    0.255          0.200          0.149          0.72            0.00419          0.012                    0 0 0.5
438    0.205          0.162          0.114          0.38            0.00318          0.012                    0.083 0.917 0.5
581    0.198          0.152          0.104          0.14            0.00276          0.013                    0 0.083 0
718    0.195          0.149          0.102          0.08            0.00237          0.013                    0 0.083 0

Peaks in that Monte Carlo, polymorph S6
spins  peak of m's variance (K)  maximum of smoothed C (K)  its height (k_B a spin)
1080   252.97                    267                        1.26
1920   274.0                     2 (the coldest run)        1.20
4320   292.84                    286                        1.33
peak of m's variance for 8 sets of couplings drawn from the fit's errors, each cooled through half as many temperatures, 1080 spins (K): 87.2, 122.82, 212.97, 242.41, 258.78, 257.8, 187.79, 139.81
their standard deviation (K): 65.68
m at the lowest temperature (2 K), from the smallest cell to the largest: 0.996, 0.996, 0.996
the largest cell's strongest wavevector at the 52 temperatures below the peak: 0 0 0 at 52
its highest m there: 0.996

The lowest order after its own relaxation in r²SCAN+U+D4, polymorph S6. A supercell has its own k-mesh, so this energy doesn't compare with the primitive cell's
state         atoms  volume (Å³ an atom)  space group  E (eV)         gap (eV)  moments (μB)
lowest order  100    14.323               P1           -251350.49428  0.0       O -0.09,-0.10,-0.10,-0.08,+0.16,-0.10,-0.09,+0.16 F |m| 0.00 to 0.13 Fe |m| 3.95 to 4.18 Pd |m| 0.10 to 0.76
runs in which some moments turned over or changed size, to under a third, and which so ended in another state than they started in: this one



Our DFT code, the lowest of the runs with spin–orbit coupling, polymorph S6. Fully relativistic potentials give this energy a zero of its own
Magnetization: |M| = 15.3793 μB,  M = (-11.1221, -0.2204, -10.6195) μB
E sigma→0 (E₀):  -251199.949578 eV
--- Hubbard shell moments (per corrected site; Tr N in electrons; μ in μ_B) ---
  shell 0 (Fe): Tr N=5.5984  μ_S=(-3.1365, -0.0618, -2.9851)  μ_L=(-0.0096, +0.0013, -0.0082)  μ=(-3.1461, -0.0605, -2.9933)
  shell 1 (Fe): Tr N=5.5998  μ_S=(-3.1336, -0.0614, -2.9835)  μ_L=(-0.0124, +0.0001, -0.0093)  μ=(-3.1459, -0.0613, -2.9928)
  shell 2 (Fe): Tr N=5.6072  μ_S=(-3.1279, -0.0615, -2.9781)  μ_L=(-0.0071, -0.0006, -0.0063)  μ=(-3.1350, -0.0621, -2.9844)
  shell 3 (Fe): Tr N=5.5966  μ_S=(-3.1371, -0.0616, -2.9864)  μ_L=(-0.0065, -0.0019, -0.0067)  μ=(-3.1436, -0.0635, -2.9932)
  shell 4 (Fe): Tr N=5.4778  μ_S=(-3.2192, -0.0631, -3.0645)  μ_L=(-0.0047, -0.0001, -0.0049)  μ=(-3.2240, -0.0631, -3.0694)
  (the other shells' lines are left out)

Our DFT code, HSE06+D4, polymorph S6: the lowest order once more, with slower mixing, since none of the final hybrid runs ended in it. It is on the structure that r²SCAN+U+D4 relaxed, at 500 eV and on a 2×2×1 k-mesh
Crystal: 100 atoms, lattice volume = 1432.265 Å³
Magnetization: -12.4942 μB (517.7529 up, 530.2471 down)
Absolute magnetization: 102.9645 μB (∫|ρ↑−ρ↓|, with the PAW one-centre terms)
E sigma→0 (E₀):  -251010.935676 eV
gap on that mesh (eV): 0.000
element  moment in r²SCAN+U (μB)  in HSE06 (μB)
Fe       -4.00                    -3.93
Fe       -3.95                    -3.87
Fe       -3.95                    -3.87
Fe       -4.00                    -3.92
Fe       -4.17                    -4.13
Fe       -4.18                    -4.14
Fe       +4.16                    +4.12
Fe       -4.16                    -4.12
Fe       +4.18                    +4.14
Fe       -4.17                    -4.13
Pd       +0.56                    +0.48
Pd       +0.50                    +0.42
Pd       +0.74                    +0.74
Pd       +0.33                    +0.34
Pd       +0.57                    +0.50
Pd       +0.31                    +0.32
Pd       +0.76                    +0.77
Fe       -3.99                    -3.93
Fe       +4.03                    +3.96
Fe       +4.02                    +3.96
Fe       -3.99                    -3.93
Fe       +4.15                    +4.11
Fe       +4.18                    +4.14
Fe       -4.16                    -4.12
Fe       +4.17                    +4.13
Fe       -4.18                    -4.14
Fe       +4.15                    +4.11
Pd       +0.57                    +0.38
Pd       +0.35                    +0.20
Pd       +0.74                    +0.74
Pd       +0.57                    +0.50
Pd       -0.57                    -0.27
this energy is below that of the earlier row "HSE06+D4, lowest order", so that run had converged to an excited state, and isn't the hybrid's ground state
the r²SCAN+U+D4 relaxation, whose moments this run starts from, had already left that order, so this isn't a run of the lowest order itself

### Limits

An order is the lowest only among the collinear ones that were tried, and on the one state of the open shells that they started from. Any temperature is for classical spins with fitted couplings. For an open f shell that isn't half filled, those leave out the shell's large anisotropy, and the temperature is no prediction.

## Charges and bonding of Fe5Pd4O2F14 in polymorph S6

It is one ordered structure, in space group P-1.

Bader's analysis divides space at the surfaces across which the electron density has no gradient, so that each nucleus has a basin. The basins were found in the density of all electrons, rebuilt from the projector-augmented waves, with the weights of Yu and Trinkle in critic2. The smooth valence density was then added up in them, since a grid can't resolve the cusps at the nuclei.

The cell has 50 atoms, and these vectors in Å, which fix the axes x, y and z and all fractional coordinates: a₁ = (5.3758, 0.0007, -0.0067); a₂ = (-2.6838, 4.7414, 0.0042); a₃ = (-0.7185, -1.4226, 26.5136). The density is that of r²SCAN+rVV10 in VASP at 600 eV, on a 7×7×2 mesh of k-points, and is tabulated on a grid of 90×96×450 points. No Hubbard U is added. The spins are parallel, as in the relaxation, which need not be the lowest order.

```
       N       E                     dE             d eps       ncg     rms          rms(c)
DAV:   1     0.195703938696E+05    0.19570E+05   -0.21540E+05 82784   0.356E+03
DAV:   2     0.561118827510E+04   -0.13959E+05   -0.12992E+05 75936   0.141E+03
DAV:   3     0.843005712959E+03   -0.47682E+04   -0.44338E+04112680   0.106E+03
DAV:   4    -0.320564381455E+03   -0.11636E+04   -0.10571E+04125840   0.685E+02
DAV:   5    -0.667062789948E+03   -0.34650E+03   -0.30168E+03122888   0.490E+02
DAV:   6    -0.781437419795E+03   -0.11437E+03   -0.10772E+03131160   0.259E+02    0.130E+02
DAV:   7    -0.524668504149E+03    0.25677E+03   -0.55405E+02129200   0.222E+02    0.621E+01
DAV:   8    -0.517311785757E+03    0.73567E+01   -0.20420E+02130832   0.154E+02    0.507E+01
DAV:   9    -0.519616523871E+03   -0.23047E+01   -0.62774E+01130024   0.838E+01    0.399E+01
DAV:  10    -0.520183243727E+03   -0.56672E+00   -0.18749E+01129552   0.512E+01    0.378E+01
DAV:  11    -0.520626830638E+03   -0.44359E+00   -0.67914E+00128240   0.384E+01    0.353E+01
DAV:  12    -0.523016544568E+03   -0.23897E+01   -0.89052E+00109336   0.510E+01    0.456E+01
DAV:  13    -0.523434757298E+03   -0.41821E+00   -0.17792E+01116728   0.474E+01    0.458E+01
DAV:  14    -0.519768225848E+03    0.36665E+01   -0.11589E+01104016   0.477E+01    0.163E+01
DAV:  15    -0.519734861880E+03    0.33364E-01   -0.58722E+00101784   0.426E+01    0.903E+00
DAV:  16    -0.519679391936E+03    0.55470E-01   -0.11535E+00125512   0.211E+01    0.611E+00
DAV:  17    -0.519654550223E+03    0.24842E-01   -0.32951E-01122512   0.109E+01    0.450E+00
DAV:  18    -0.519607907245E+03    0.46643E-01   -0.19357E-01124104   0.957E+00    0.292E+00
DAV:  19    -0.519598955079E+03    0.89522E-02   -0.11177E-01129696   0.623E+00    0.205E+00
DAV:  20    -0.519607137184E+03   -0.81821E-02   -0.46939E-02130824   0.382E+00    0.162E+00
DAV:  21    -0.519610316808E+03   -0.31796E-02   -0.34542E-02113936   0.322E+00    0.140E+00
DAV:  22    -0.519608112589E+03    0.22042E-02   -0.14734E-02127816   0.235E+00    0.101E+00
DAV:  23    -0.519603163987E+03    0.49486E-02   -0.12223E-02118016   0.192E+00    0.504E-01
DAV:  24    -0.519603670733E+03   -0.50675E-03   -0.47044E-03130112   0.813E-01    0.408E-01
DAV:  25    -0.519604493713E+03   -0.82298E-03   -0.12427E-03124528   0.664E-01    0.339E-01
DAV:  26    -0.519605050516E+03   -0.55680E-03   -0.13811E-03112960   0.801E-01    0.265E-01
DAV:  27    -0.519605034563E+03    0.15954E-04   -0.95583E-04122624   0.416E-01    0.157E-01
DAV:  28    -0.519605112865E+03   -0.78302E-04   -0.47640E-04100104   0.387E-01    0.695E-02
DAV:  29    -0.519605165570E+03   -0.52706E-04   -0.16653E-04 87072   0.199E-01    0.666E-02
DAV:  30    -0.519605153554E+03    0.12016E-04   -0.35965E-05 53456   0.166E-01
   1 F= -.51960515E+03 E0= -.51957479E+03  d E =-.607250E-01  mag=    47.4235
```

This is critic2's table, with the atoms in order of atomic number. Volumes are in bohr³, each of 0.14818 Å³. The last column has the valence electrons in each basin, and the columns cp, ncp and mult, which label the sites, aren't used. Nor are Pop and Lap, the sums of the whole density and its Laplacian, which the cusps spoil.

```
* Integrated atomic properties
# Integrable properties 1 to 4
# Id   cp   ncp   Name  Z   mult     Volume            Pop             Lap          electrons
  1    1    1      O    8   --   7.89134501E+01  8.94814313E+00  3.67114666E-01  6.95006415E+00
  2    2    2      O    8   --   7.89046185E+01  9.02063324E+00  1.34520346E-01  6.95004281E+00
  3    3    3      O    8   --   7.95409090E+01  8.96492788E+00  3.88406624E-02  6.95238989E+00
  4    4    4      O    8   --   7.95469174E+01  8.95410737E+00  1.28078449E-02  6.95252148E+00
  5    5    5      F    9   --   9.70171940E+01  9.73653771E+00 -1.52409958E+00  7.71688594E+00
  6    6    6      F    9   --   9.75372909E+01  9.71733965E+00 -2.51385962E-01  7.71869135E+00
  7    7    7      F    9   --   9.60826527E+01  9.74249251E+00  9.25129137E-02  7.71923607E+00
  8    8    8      F    9   --   9.88326343E+01  9.67031101E+00 -5.31727843E-01  7.66100649E+00
  9    9    9      F    9   --   1.00920351E+02  9.68949244E+00 -1.25800348E-01  7.72644990E+00
  10   10   10     F    9   --   9.98174054E+01  9.72611835E+00  2.15099327E-02  7.71571430E+00
  11   11   11     F    9   --   9.84931168E+01  9.70530256E+00 -1.94149424E-01  7.72089434E+00
  12   12   12     F    9   --   1.00120171E+02  9.70750551E+00  1.99334392E-01  7.71445037E+00
  13   13   13     F    9   --   9.53486178E+01  9.68069756E+00  3.09507120E-01  7.71719529E+00
  14   14   14     F    9   --   1.00926191E+02  9.70214603E+00  1.01649188E-01  7.72644310E+00
  15   15   15     F    9   --   9.70089913E+01  9.64651917E+00 -1.11155552E-02  7.65881930E+00
  16   16   16     F    9   --   9.97162171E+01  9.70229992E+00 -2.08393981E-01  7.73328700E+00
  17   17   17     F    9   --   1.00132087E+02  9.74172788E+00  3.24916517E-01  7.71435168E+00
  18   18   18     F    9   --   9.84955804E+01  9.68312629E+00 -1.79864714E-01  7.72095420E+00
  19   19   19     F    9   --   9.98110844E+01  9.76326612E+00  4.59893357E-02  7.71574026E+00
  20   20   20     F    9   --   1.00708820E+02  9.70389919E+00 -3.59088623E-01  7.72329754E+00
  21   21   21     F    9   --   9.53421112E+01  9.68512467E+00  5.12643959E-01  7.71718791E+00
  22   22   22     F    9   --   9.61055197E+01  9.68851144E+00  3.60421576E-01  7.71947241E+00
  23   23   23     F    9   --   1.00687378E+02  9.74259389E+00 -2.47945495E-01  7.72343848E+00
  24   24   24     F    9   --   9.80770551E+01  9.70416516E+00  1.24642542E-01  7.71956857E+00
  25   25   25     F    9   --   9.75280853E+01  9.78914781E+00 -2.13318962E-02  7.71874056E+00
  26   26   26     F    9   --   9.70380051E+01  9.72083270E+00 -3.36046787E+00  7.71694020E+00
  27   27   27     F    9   --   9.97620596E+01  9.71175874E+00  5.72348010E-01  7.73333575E+00
  28   28   28     F    9   --   9.69646276E+01  9.64769907E+00  2.26462027E-02  7.65878813E+00
  29   29   29     F    9   --   1.02474407E+02  9.74873068E+00  4.36648169E-02  7.73325236E+00
  30   30   30     F    9   --   1.02459685E+02  9.71924611E+00  2.02002003E-02  7.73314524E+00
  31   31   31     F    9   --   9.87963240E+01  9.66183510E+00 -3.48042279E-01  7.66091582E+00
  32   32   32     F    9   --   9.80801698E+01  9.68602720E+00  3.08249057E-02  7.71956304E+00
  33   33   33     Fe   26  --   6.01435486E+01  2.33711924E+01 -8.02211458E-01  1.40813786E+01
  34   34   34     Fe   26  --   6.01345350E+01  2.42947445E+01 -1.26615103E-01  1.40813620E+01
  35   35   35     Fe   26  --   6.07334934E+01  2.33179752E+01  1.60214750E-01  1.40800260E+01
  36   36   36     Fe   26  --   6.07196847E+01  2.30997545E+01  4.21624425E-02  1.40800521E+01
  37   37   37     Fe   26  --   5.11533886E+01  2.31815520E+01 -1.20400666E-01  1.39281604E+01
  38   38   38     Fe   26  --   5.10171391E+01  2.33287926E+01 -1.51343621E-02  1.39199434E+01
  39   39   39     Fe   26  --   5.11683332E+01  2.31698109E+01  2.29786856E-02  1.39280649E+01
  40   40   40     Fe   26  --   5.11646139E+01  2.33188055E+01 -1.50003080E-01  1.39288810E+01
  41   41   41     Fe   26  --   5.12110982E+01  2.34539468E+01  4.48116250E+00  1.39198540E+01
  42   42   42     Fe   26  --   5.11599318E+01  2.34409757E+01  1.94688068E-01  1.39279844E+01
  43   43   43     Pd   46  --   1.22508305E+02  4.42724316E+01  3.76699247E+00  1.75456477E+01
  44   44   44     Pd   46  --   1.21276413E+02  4.40941452E+01  5.26612045E-01  1.75839200E+01
  45   45   45     Pd   46  --   1.18884533E+02  4.44514499E+01  2.17797484E+00  1.75847989E+01
  46   46   46     Pd   46  --   1.02804481E+02  4.39095991E+01  3.62838563E-01  1.74664279E+01
  47   47   47     Pd   46  --   1.21274223E+02  4.55191465E+01 -3.75791683E+00  1.75836216E+01
  48   48   48     Pd   46  --   1.22548230E+02  4.40157737E+01 -3.64243437E-01  1.75458275E+01
  49   49   49     Pd   46  --   1.18899730E+02  4.42349862E+01 -2.05837530E-01  1.75848932E+01
  50   50   50     Pd   46  --   1.02808644E+02  4.41827126E+01 -2.16594345E+00  1.74663709E+01
------------------------------------------------------------------------------------------------
  Sum                            4.56080005E+03  8.96370061E+02 -8.05222555E-12  5.23999998E+02
```

critic2 took 13.4 s, reading the grids included, with 16 threads (AMD EPYC).

The basins hold 524.000 of the cell's 524 valence electrons, and fill 675.84 of its 675.84 Å³. An atom's charge is the valence count that the calculation gives it, less the electrons N in its basin. Its radius is that of a sphere of the basin's volume.

The moments are sums of VASP's spin density in soft-edged spheres round the atoms, as large as can be without overlapping (radii O 0.86 Å, F 0.85 Å, Fe 0.85 Å, Pd 0.90 Å). They miss the spin between the spheres, so they can lie below VASP's projected moments.

| Site | Atoms | Fractional position | Valence | N | Charge (e) | Volume (Å³) | Radius (Å) | Moment in a sphere (μB) |
| --- | --- | --- | --- | --- | --- | --- | --- | --- |
| Fe1 | 2 | 0.096 0.043 0.387 | 16 | 14.081 | +1.919 | 8.91 | 1.29 | +3.78, +3.78 |
| Fe2 | 2 | 0.077 0.086 0.888 | 16 | 14.080 | +1.920 | 9.00 | 1.29 | +3.77, +3.77 |
| Fe3 | 2 | 0.384 0.697 0.316 | 16 | 13.929 | +2.071 | 7.58 | 1.22 | +3.95, +3.95 |
| Fe4 | 1 | 0.691 0.333 0.743 | 16 | 13.920 | +2.080 | 7.56 | 1.22 | +3.96 |
| Fe5 | 2 | 0.375 0.693 0.816 | 16 | 13.928 | +2.072 | 7.58 | 1.22 | +3.95, +3.95 |
| Fe6 | 1 | 0.691 0.334 0.243 | 16 | 13.920 | +2.080 | 7.59 | 1.22 | +3.96 |
| Pd1 | 2 | 0.821 0.766 0.997 | 18 | 17.546 | +0.454 | 18.16 | 1.63 | -0.11, -0.11 |
| Pd2 | 2 | 0.059 0.403 0.491 | 18 | 17.584 | +0.416 | 17.97 | 1.62 | -0.06, -0.06 |
| Pd3 | 2 | 0.322 0.766 0.991 | 18 | 17.585 | +0.415 | 17.62 | 1.61 | -0.09, -0.09 |
| Pd4 | 2 | 0.549 0.399 0.492 | 18 | 17.466 | +0.534 | 15.23 | 1.54 | -0.01, -0.01 |
| O1 | 2 | 0.484 0.607 0.042 | 6 | 6.950 | -0.950 | 11.69 | 1.41 | +0.11, +0.11 |
| O2 | 2 | 0.254 0.743 0.540 | 6 | 6.952 | -0.952 | 11.79 | 1.41 | +0.11, +0.11 |
| F1 | 2 | 0.885 0.121 0.227 | 7 | 7.717 | -0.717 | 14.38 | 1.51 | +0.18, +0.18 |
| F2 | 2 | 0.894 0.731 0.726 | 7 | 7.719 | -0.719 | 14.45 | 1.51 | +0.18, +0.18 |
| F3 | 2 | 0.954 0.261 0.706 | 7 | 7.719 | -0.719 | 14.24 | 1.50 | +0.18, +0.18 |
| F4 | 2 | 0.808 0.193 0.920 | 7 | 7.661 | -0.661 | 14.64 | 1.52 | +0.07, +0.07 |
| F5 | 2 | 0.550 0.093 0.301 | 7 | 7.726 | -0.726 | 14.96 | 1.53 | +0.17, +0.17 |
| F6 | 2 | 0.213 0.362 0.149 | 7 | 7.716 | -0.716 | 14.79 | 1.52 | +0.18, +0.18 |
| F7 | 2 | 0.064 0.695 0.634 | 7 | 7.721 | -0.721 | 14.60 | 1.52 | +0.17, +0.17 |
| F8 | 2 | 0.781 0.877 0.838 | 7 | 7.714 | -0.714 | 14.84 | 1.52 | +0.18, +0.18 |
| F9 | 2 | 0.031 0.620 0.281 | 7 | 7.717 | -0.717 | 14.13 | 1.50 | +0.18, +0.18 |
| F10 | 2 | 0.484 0.319 0.418 | 7 | 7.659 | -0.659 | 14.37 | 1.51 | +0.07, +0.07 |
| F11 | 2 | 0.140 0.879 0.108 | 7 | 7.733 | -0.733 | 14.78 | 1.52 | +0.17, +0.17 |
| F12 | 2 | 0.417 0.212 0.685 | 7 | 7.723 | -0.723 | 14.92 | 1.53 | +0.18, +0.18 |
| F13 | 2 | 0.734 0.775 0.353 | 7 | 7.720 | -0.720 | 14.53 | 1.51 | +0.17, +0.17 |
| F14 | 2 | 0.322 0.477 0.878 | 7 | 7.733 | -0.733 | 15.18 | 1.54 | +0.17, +0.17 |

For an error bar the charges were found again in r²SCAN with lighter settings: 500 eV, a 5×5×1 mesh, a grid of 80×80×384 points and no rVV10.

```
* Integrated atomic properties
# Integrable properties 1 to 4
# Id   cp   ncp   Name  Z   mult     Volume            Pop             Lap          electrons
  1    1    1      O    8   --   7.90562160E+01  8.92756803E+00  5.26789721E-01  6.95121802E+00
  2    2    2      O    8   --   7.90509464E+01  8.95524268E+00  3.44023344E-01  6.95123359E+00
  3    3    3      O    8   --   7.93659996E+01  8.92389821E+00  9.39927716E-02  6.95327969E+00
  4    4    4      O    8   --   7.93718780E+01  8.93058705E+00  1.66297587E-01  6.95348716E+00
  5    5    5      F    9   --   9.70481848E+01  9.78607639E+00 -1.96109491E-01  7.71678083E+00
  6    6    6      F    9   --   9.73410216E+01  9.71682117E+00 -1.21880240E-01  7.71778768E+00
  7    7    7      F    9   --   9.59751121E+01  9.72446075E+00  4.63939214E-03  7.71838687E+00
  8    8    8      F    9   --   9.88834858E+01  9.63149975E+00  2.09217056E-01  7.66234598E+00
  9    9    9      F    9   --   1.01213935E+02  9.69006331E+00 -5.53821212E-02  7.72658284E+00
  10   10   10     F    9   --   9.94727850E+01  9.84795487E+00 -9.82538934E-02  7.71442405E+00
  11   11   11     F    9   --   9.85087918E+01  9.65442614E+00 -1.14423139E-01  7.72105383E+00
  12   12   12     F    9   --   1.00065649E+02  9.72010887E+00  8.77043439E-02  7.71386576E+00
  13   13   13     F    9   --   9.51719514E+01  9.70866636E+00 -1.03208379E-01  7.71710853E+00
  14   14   14     F    9   --   1.01288036E+02  9.71227019E+00 -8.15030480E-02  7.72672343E+00
  15   15   15     F    9   --   9.65115071E+01  9.60407519E+00 -2.27680264E-01  7.65942331E+00
  16   16   16     F    9   --   9.98320504E+01  9.69154715E+00 -1.70038932E+00  7.73346103E+00
  17   17   17     F    9   --   1.00037862E+02  9.81871078E+00 -4.22730399E-01  7.71378896E+00
  18   18   18     F    9   --   9.85067477E+01  9.66302857E+00 -1.82830851E+00  7.72110199E+00
  19   19   19     F    9   --   9.94798938E+01  9.67362479E+00 -2.21390658E-01  7.71438154E+00
  20   20   20     F    9   --   1.00765393E+02  9.76350085E+00  2.75334439E-01  7.72406061E+00
  21   21   21     F    9   --   9.52710417E+01  9.85379930E+00  3.31702510E-01  7.71724871E+00
  22   22   22     F    9   --   9.59946258E+01  9.70141527E+00 -1.76269244E-01  7.71854065E+00
  23   23   23     F    9   --   1.00773187E+02  9.74401167E+00 -6.89972287E-03  7.72402119E+00
  24   24   24     F    9   --   9.79344379E+01  9.67063557E+00  3.82575890E-01  7.71942094E+00
  25   25   25     F    9   --   9.73332026E+01  9.88824129E+00  1.64286863E-01  7.71777621E+00
  26   26   26     F    9   --   9.70491260E+01  9.77222916E+00  8.06320236E-01  7.71678284E+00
  27   27   27     F    9   --   9.98540293E+01  9.71642919E+00 -3.45778145E-02  7.73330711E+00
  28   28   28     F    9   --   9.64702844E+01  9.68622229E+00 -1.01973464E-01  7.65938583E+00
  29   29   29     F    9   --   1.02152670E+02  9.69393494E+00  3.17493050E-01  7.73322004E+00
  30   30   30     F    9   --   1.02134607E+02  9.69607887E+00  1.97578907E-01  7.73312709E+00
  31   31   31     F    9   --   9.85987683E+01  9.69602334E+00 -4.75313698E+00  7.66219595E+00
  32   32   32     F    9   --   9.77924196E+01  9.64794948E+00  4.02447243E-03  7.71936671E+00
  33   33   33     Fe   26  --   6.02028186E+01  2.30958875E+01 -6.00672401E-02  1.40834375E+01
  34   34   34     Fe   26  --   6.01967017E+01  2.70589533E+01  2.23104247E+00  1.40836055E+01
  35   35   35     Fe   26  --   6.07764609E+01  2.61991502E+01  3.30099573E-01  1.40810692E+01
  36   36   36     Fe   26  --   6.07495678E+01  2.37717061E+01  3.43432862E-01  1.40809169E+01
  37   37   37     Fe   26  --   5.11836137E+01  2.30042105E+01 -3.10921648E-01  1.39302548E+01
  38   38   38     Fe   26  --   5.11727627E+01  2.26705350E+01  5.81122166E-02  1.39227438E+01
  39   39   39     Fe   26  --   5.12898647E+01  2.28201235E+01  1.53108273E-01  1.39298561E+01
  40   40   40     Fe   26  --   5.11832322E+01  2.29642544E+01 -4.66457072E-01  1.39301893E+01
  41   41   41     Fe   26  --   5.12722074E+01  2.26969811E+01 -1.12171644E+00  1.39208161E+01
  42   42   42     Fe   26  --   5.12802067E+01  2.27797510E+01 -2.91651134E-02  1.39299873E+01
  43   43   43     Pd   46  --   1.22982794E+02  4.40781625E+01  1.16710517E+00  1.75416984E+01
  44   44   44     Pd   46  --   1.21080695E+02  4.39529010E+01  6.75967438E+01  1.75785948E+01
  45   45   45     Pd   46  --   1.18567697E+02  4.38536443E+01  2.93512090E+00  1.75794635E+01
  46   46   46     Pd   46  --   1.02923066E+02  6.64839233E+01 -1.40114000E+02  1.74704391E+01
  47   47   47     Pd   46  --   1.21060016E+02  4.50583033E+01 -1.03782492E+01  1.75782655E+01
  48   48   48     Pd   46  --   1.23036566E+02  5.12150431E+01  6.00136707E+01  1.75419935E+01
  49   49   49     Pd   46  --   1.18580007E+02  4.40468767E+01  1.70022082E+01  1.75796410E+01
  50   50   50     Pd   46  --   1.02937221E+02  4.38930439E+01  6.36475312E+00  1.74705206E+01
  51    --   --    ??   --  --   2.35407528E-01  2.51868965E-04  5.42269321E-02  2.50709703E-04
  52    --   --    ??   --  --   3.67900772E-01  4.18195723E-04  3.85302264E-01  4.16389426E-04
  53    --   --    ??   --  --   1.01056252E-01  1.05445827E-04  5.20070974E-02  1.04850693E-04
  54    --   --    ??   --  --   2.38579004E-01  2.65926099E-04  2.65114217E-03  2.64730803E-04
  55    --   --    ??   --  --   7.02684799E-01  3.79810808E-04 -1.06817894E-02  3.79450473E-04
  56    --   --    ??   --  --   3.73081774E-01  2.03837492E-04  1.33809981E-01  2.03996398E-04
------------------------------------------------------------------------------------------------
  Sum                            4.56080005E+03  9.27556177E+02 -4.37117009E-11  5.24000002E+02
```

critic2 took 9.1 s, reading the grids included, with 16 threads (AMD EPYC).

The error bar is the size of the change in each element's mean. It covers the settings, but neither the functional nor the choice of how to divide space.

| Element | First run (e) | Lighter settings (e) | ± |
| --- | --- | --- | --- |
| Fe | +2.012 | +2.011 | 0.002 |
| Pd | +0.455 | +0.457 | 0.003 |
| O | -0.951 | -0.952 | 0.001 |
| F | -0.713 | -0.713 | 0.000 |

Hirshfeld's rule divides space otherwise. It shares the density at each point among the atoms in proportion to their free, neutral densities, and usually gives smaller charges. Here it was applied to the smooth valence density of the first run.

```
* Integrated atomic properties
# Integrable properties 1 to 4
# Id   cp   ncp   Name  Z   mult     Volume            Pop             Lap          electrons
  1    1    1      O    8   --   5.64522804E+01  8.31135286E+00 -1.48286226E+00  6.31497268E+00
  2    2    2      O    8   --   5.64488428E+01  8.38384956E+00 -1.48344805E+00  6.31496157E+00
  3    3    3      O    8   --   5.63878842E+01  8.32725390E+00 -1.48663381E+00  6.31645349E+00
  4    4    4      O    8   --   5.63731843E+01  8.31630515E+00 -1.48675141E+00  6.31645407E+00
  5    5    5      F    9   --   6.60623521E+01  9.22110581E+00 -2.04199919E+00  7.20451521E+00
  6    6    6      F    9   --   6.61111556E+01  9.20144535E+00 -2.03990784E+00  7.20585699E+00
  7    7    7      F    9   --   6.52314640E+01  9.22709833E+00 -2.04560823E+00  7.20701578E+00
  8    8    8      F    9   --   7.18308321E+01  9.25319759E+00 -1.68054581E+00  7.24462779E+00
  9    9    9      F    9   --   6.73022842E+01  9.17146660E+00 -2.04302341E+00  7.21132777E+00
  10   10   10     F    9   --   6.62594409E+01  9.20681988E+00 -2.04457740E+00  7.19975898E+00
  11   11   11     F    9   --   6.64180791E+01  9.19148137E+00 -2.03164213E+00  7.21025733E+00
  12   12   12     F    9   --   6.65211451E+01  9.18970572E+00 -2.04639300E+00  7.19998507E+00
  13   13   13     F    9   --   6.51026413E+01  9.16759593E+00 -2.03907576E+00  7.20726733E+00
  14   14   14     F    9   --   6.72961610E+01  9.18406052E+00 -2.04413044E+00  7.21123532E+00
  15   15   15     F    9   --   7.12516226E+01  9.23092820E+00 -1.67715845E+00  7.24393939E+00
  16   16   16     F    9   --   6.81576500E+01  9.18805703E+00 -2.00769224E+00  7.22203705E+00
  17   17   17     F    9   --   6.65260062E+01  9.22391153E+00 -2.04866721E+00  7.19991856E+00
  18   18   18     F    9   --   6.64207635E+01  9.16932473E+00 -2.03039137E+00  7.21028503E+00
  19   19   19     F    9   --   6.62660024E+01  9.24403401E+00 -2.04722698E+00  7.19986297E+00
  20   20   20     F    9   --   6.74701687E+01  9.18771069E+00 -2.04523165E+00  7.21006180E+00
  21   21   21     F    9   --   6.50981932E+01  9.17203025E+00 -2.03946144E+00  7.20724749E+00
  22   22   22     F    9   --   6.52503579E+01  9.17327863E+00 -2.04185782E+00  7.20735509E+00
  23   23   23     F    9   --   6.74659346E+01  9.22632568E+00 -2.04780352E+00  7.21005384E+00
  24   24   24     F    9   --   6.65412435E+01  9.19171535E+00 -2.02978838E+00  7.21027432E+00
  25   25   25     F    9   --   6.61098348E+01  9.27327346E+00 -2.04432626E+00  7.20588420E+00
  26   26   26     F    9   --   6.60699486E+01  9.20542300E+00 -2.04147337E+00  7.20460433E+00
  27   27   27     F    9   --   6.81820688E+01  9.19741103E+00 -2.00937876E+00  7.22198492E+00
  28   28   28     F    9   --   7.12241847E+01  9.23211370E+00 -1.67742940E+00  7.24392219E+00
  29   29   29     F    9   --   6.93628621E+01  9.23406032E+00 -2.00985274E+00  7.22155862E+00
  30   30   30     F    9   --   6.93475810E+01  9.20461146E+00 -2.00847013E+00  7.22152505E+00
  31   31   31     F    9   --   7.18200228E+01  9.24466365E+00 -1.68093922E+00  7.24448441E+00
  32   32   32     F    9   --   6.65406506E+01  9.17358638E+00 -2.02787814E+00  7.21026248E+00
  33   33   33     Fe   26  --   1.52064134E+02  2.48083982E+01  5.13464220E+00  1.55081610E+01
  34   34   34     Fe   26  --   1.52063010E+02  2.57320123E+01  5.12931642E+00  1.55082117E+01
  35   35   35     Fe   26  --   1.55526058E+02  2.47507335E+01  5.13039880E+00  1.55024462E+01
  36   36   36     Fe   26  --   1.55526211E+02  2.45326904E+01  5.13351248E+00  1.55025571E+01
  37   37   37     Fe   26  --   1.42024889E+02  2.46866365E+01  5.95119008E+00  1.54242946E+01
  38   38   38     Fe   26  --   1.41224856E+02  2.48337739E+01  5.97610822E+00  1.54161492E+01
  39   39   39     Fe   26  --   1.43017455E+02  2.46748299E+01  5.95698120E+00  1.54241892E+01
  40   40   40     Fe   26  --   1.42016295E+02  2.48235663E+01  5.94881226E+00  1.54247327E+01
  41   41   41     Fe   26  --   1.40886658E+02  2.49577786E+01  5.97233200E+00  1.54148957E+01
  42   42   42     Fe   26  --   1.43020905E+02  2.49461069E+01  5.95647815E+00  1.54241114E+01
  43   43   43     Pd   46  --   1.27352194E+02  4.45070989E+01  5.87933476E-01  1.77814035E+01
  44   44   44     Pd   46  --   1.23030710E+02  4.42920184E+01  4.46125734E-01  1.77833692E+01
  45   45   45     Pd   46  --   1.22515220E+02  4.46447162E+01  4.77669714E-01  1.77795106E+01
  46   46   46     Pd   46  --   1.17338519E+02  4.41927235E+01  1.09582628E+00  1.77508019E+01
  47   47   47     Pd   46  --   1.23036115E+02  4.57171965E+01  4.49601156E-01  1.77832564E+01
  48   48   48     Pd   46  --   1.27371706E+02  4.42503878E+01  5.88421122E-01  1.77815214E+01
  49   49   49     Pd   46  --   1.22537984E+02  4.44282728E+01  4.79630155E-01  1.77796143E+01
  50   50   50     Pd   46  --   1.17344293E+02  4.44659228E+01  1.09664640E+00  1.77508213E+01
------------------------------------------------------------------------------------------------
  Sum                            4.56080005E+03  8.96370061E+02 -8.83737528E-12  5.23999998E+02
```

critic2 took 27.8 s, reading the grids included, with 16 threads (AMD EPYC).

| Element | Valence | Mean N | Hirshfeld charge (e) | Bader charge (e) |
| --- | --- | --- | --- | --- |
| Fe | 16 | 15.455 | +0.545 | +2.012 |
| Pd | 18 | 17.774 | +0.226 | +0.455 |
| O | 6 | 6.316 | -0.316 | -0.951 |
| F | 7 | 7.214 | -0.214 | -0.713 |

The nominal charges are oxidation states that were assumed with the composition, and not calculated, so they need not be this structure's. Against them the mean Bader charges are Fe +2.01 for +2 (101%), Pd +0.45 for +2 (23%), O -0.95 for -2 (48%) and F -0.71 for -1 (71%).

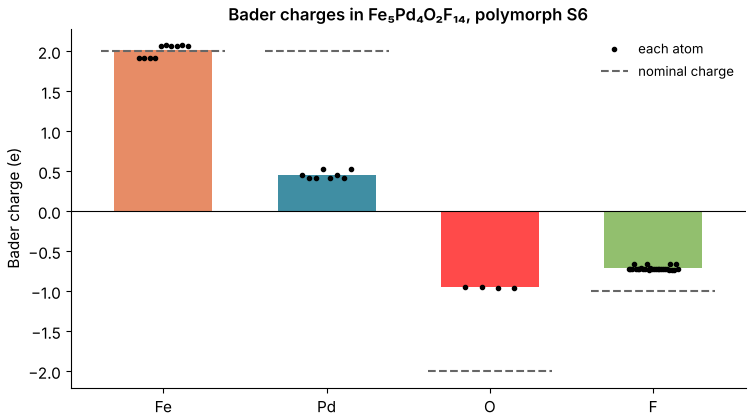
The Bader charge of each atom (dots) and each element's mean (bars), with the assumed nominal charges (dashed).

Neighbours are pairs with no third atom in the sphere that they span, and within 1.2 times either atom's nearest distance, with each distance scaled by the two covalent radii. A contact with under a fifth of the density of the densest one between the same elements is left out, as is one whose line dips twice. Along each pair's straight line the density of all electrons was interpolated, and its least value found. That lies close to the bond critical point of an unbent bond. It is low where closed shells touch, and higher where electrons are shared. Its place divides the distance into two radii.

| Pair | Distance (Å) | In the cell | Least density (e/Å³) | First radius (Å) | Second radius (Å) |
| --- | --- | --- | --- | --- | --- |
| Fe2–O2 | 1.899 | 2 | 0.751 | 0.95 | 0.95 |
| Fe1–O1 | 1.902 | 2 | 0.745 | 0.95 | 0.95 |
| Pd2–O1 | 1.998 | 2 | 0.771 | 1.04 | 0.96 |
| Pd2–O2 | 2.009 | 2 | 0.757 | 1.04 | 0.96 |
| Pd1–O2 | 2.015 | 2 | 0.742 | 1.05 | 0.97 |
| Pd3–O1 | 2.027 | 1 | 0.730 | 1.05 | 0.97 |
| Pd3–O1 | 2.028 | 1 | 0.729 | 1.05 | 0.97 |
| Pd3–O2 | 2.029 | 1 | 0.702 | 1.06 | 0.97 |
| Pd1–O1 | 2.030 | 2 | 0.699 | 1.06 | 0.97 |
| Pd3–O2 | 2.030 | 1 | 0.701 | 1.06 | 0.97 |
| Pd4–F10 | 1.989 | 1 | 0.666 | 1.03 | 0.95 |
| Pd4–F10 | 1.990 | 1 | 0.666 | 1.03 | 0.96 |
| Pd4–F4 | 1.992 | 2 | 0.662 | 1.04 | 0.96 |
| Fe1–F6 | 1.879 | 2 | 0.690 | 0.94 | 0.94 |
| Fe2–F8 | 1.883 | 1 | 0.680 | 0.94 | 0.94 |
| Fe2–F8 | 1.884 | 1 | 0.680 | 0.94 | 0.94 |
| Fe2–F14 | 1.902 | 2 | 0.659 | 0.95 | 0.95 |
| Fe1–F11 | 1.908 | 2 | 0.649 | 0.95 | 0.95 |
| Fe3–F1 | 1.928 | 2 | 0.612 | 0.96 | 0.96 |
| Fe5–F7 | 1.928 | 2 | 0.604 | 0.96 | 0.96 |
| Fe5–F2 | 1.928 | 2 | 0.613 | 0.96 | 0.96 |
| Fe3–F13 | 1.931 | 2 | 0.601 | 0.97 | 0.97 |
| Fe4–F3 | 1.934 | 1 | 0.598 | 0.97 | 0.97 |
| Fe4–F3 | 1.935 | 1 | 0.596 | 0.97 | 0.97 |
| Fe3–F9 | 1.938 | 2 | 0.592 | 0.97 | 0.97 |
| Fe6–F9 | 1.938 | 2 | 0.593 | 0.97 | 0.97 |
| Fe5–F3 | 1.940 | 2 | 0.589 | 0.97 | 0.97 |
| Fe2–F7 | 1.941 | 2 | 0.582 | 0.97 | 0.97 |
| Fe1–F13 | 1.942 | 2 | 0.581 | 0.97 | 0.97 |
| Fe5–F12 | 1.944 | 2 | 0.588 | 0.97 | 0.97 |
| Fe3–F5 | 1.947 | 2 | 0.584 | 0.97 | 0.97 |
| Fe6–F1 | 1.956 | 2 | 0.567 | 0.98 | 0.98 |
| Fe4–F2 | 1.962 | 2 | 0.558 | 0.98 | 0.98 |
| Fe5–F8 | 1.963 | 2 | 0.549 | 0.98 | 0.98 |
| Fe4–F12 | 1.965 | 1 | 0.554 | 0.98 | 0.98 |
| Fe4–F12 | 1.966 | 1 | 0.554 | 0.98 | 0.98 |
| Fe6–F5 | 1.972 | 2 | 0.544 | 0.99 | 0.99 |
| Fe3–F6 | 1.973 | 2 | 0.534 | 0.99 | 0.99 |
| Fe3–F11 | 1.993 | 2 | 0.515 | 1.00 | 1.00 |
| Fe5–F14 | 2.001 | 1 | 0.505 | 1.00 | 1.00 |
| Fe5–F14 | 2.002 | 1 | 0.504 | 1.00 | 1.00 |
| Fe2–F4 | 2.004 | 1 | 0.510 | 1.00 | 1.00 |
| Fe2–F4 | 2.005 | 1 | 0.509 | 1.00 | 1.00 |
| Fe1–F10 | 2.006 | 2 | 0.507 | 1.00 | 1.00 |
| Pd2–Pd4 | 2.643 | 2 | 0.359 | 1.32 | 1.32 |
| Pd1–Pd3 | 2.682 | 2 | 0.314 | 1.34 | 1.34 |
| Pd3–Pd4 | 2.698 | 2 | 0.326 | 1.35 | 1.35 |
| Pd1–Pd3 | 2.704 | 2 | 0.303 | 1.35 | 1.35 |
| Pd1–Pd4 | 2.709 | 1 | 0.318 | 1.35 | 1.35 |
| Pd1–Pd4 | 2.710 | 1 | 0.318 | 1.35 | 1.35 |
| Pd2–Pd3 | 2.713 | 2 | 0.298 | 1.36 | 1.36 |
| Pd1–Pd2 | 2.725 | 2 | 0.291 | 1.36 | 1.36 |
| Pd1–Pd2 | 2.729 | 2 | 0.292 | 1.36 | 1.36 |
| Pd2–Pd4 | 2.733 | 2 | 0.303 | 1.37 | 1.37 |
| Pd2–Pd3 | 2.740 | 2 | 0.287 | 1.37 | 1.37 |
| Pd1–Pd4 | 2.742 | 1 | 0.299 | 1.37 | 1.37 |
| Pd1–Pd4 | 2.743 | 1 | 0.298 | 1.37 | 1.37 |
| Pd3–Pd4 | 2.758 | 2 | 0.291 | 1.38 | 1.38 |

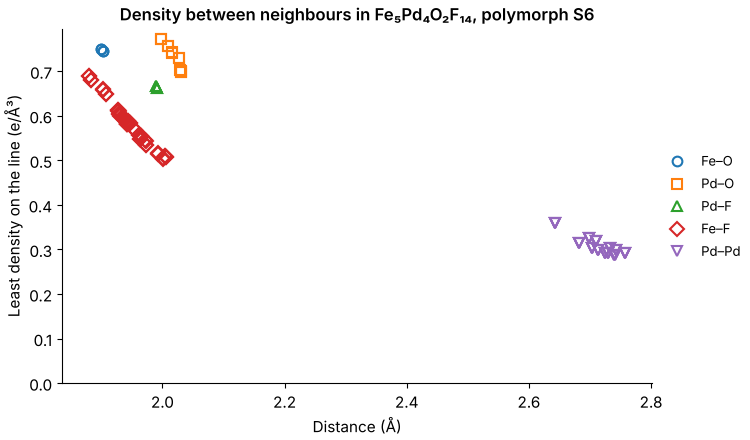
The least electron density on the straight line between each pair of neighbours, against their distance.

This is the density in e/Å³ along the densest contact of each pair of elements, against the share of the way from the first atom to the second.

| Share | Fe–O, 1.90 Å | Pd–O, 2.00 Å | Pd–F, 1.99 Å | Fe–F, 1.88 Å | Pd–Pd, 2.64 Å |
| --- | --- | --- | --- | --- | --- |
| 0.15 | 27.1 | 31.2 | 31.7 | 27.5 | 14.9 |
| 0.20 | 17.4 | 14.5 | 14 | 17.8 | 8.58 |
| 0.25 | 9.25 | 9.44 | 8.95 | 9.6 | 4.07 |
| 0.30 | 4.53 | 5.37 | 5.02 | 4.72 | 1.87 |
| 0.35 | 2.25 | 2.86 | 2.62 | 2.32 | 0.94 |
| 0.40 | 1.24 | 1.58 | 1.4 | 1.24 | 0.552 |
| 0.45 | 0.842 | 0.997 | 0.862 | 0.801 | 0.399 |
| 0.50 | 0.751 | 0.789 | 0.678 | 0.69 | 0.359 |
| 0.55 | 0.85 | 0.801 | 0.704 | 0.785 | 0.402 |
| 0.60 | 1.12 | 0.992 | 0.913 | 1.08 | 0.558 |
| 0.65 | 1.61 | 1.39 | 1.36 | 1.64 | 0.948 |
| 0.70 | 2.37 | 2.04 | 2.15 | 2.59 | 1.88 |
| 0.75 | 3.51 | 3.07 | 3.51 | 4.17 | 4.06 |
| 0.80 | 5.07 | 4.55 | 5.76 | 6.62 | 8.55 |
| 0.85 | 7.01 | 6.44 | 8.97 | 9.94 | 14.8 |

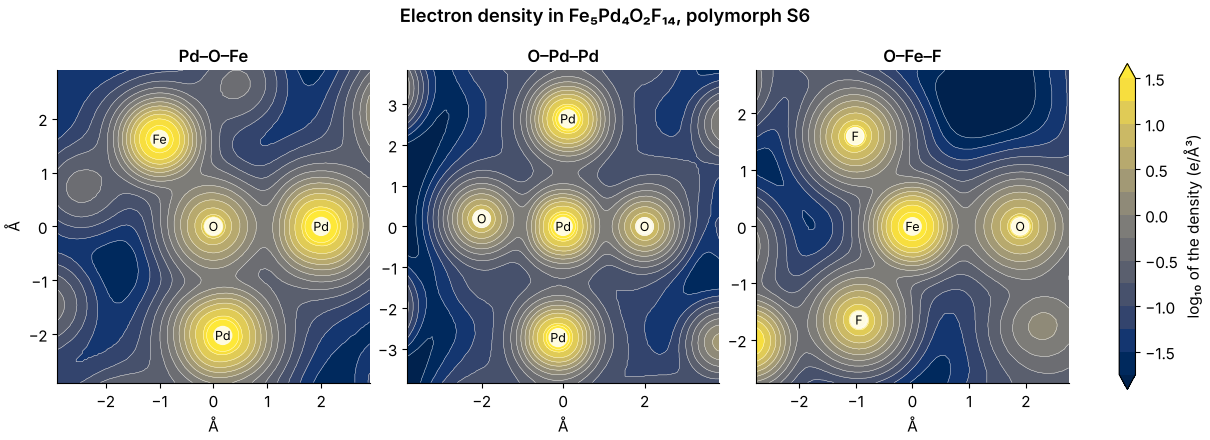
The density of all electrons in planes through Pd–O–Fe, O–Pd–Pd and O–Fe–F, with contours a quarter of a decade apart. Atoms within 0.35 Å of a plane are labelled.

The electron localisation function, ELF, is near 1 where electrons pair, 0.5 in a uniform gas, and near 0 between closed shells. It was found from the smooth valence orbitals, as the mean of the two spins', on a grid of 32×36×160 points, so it is only qualitative near a nucleus, and means nothing inside the cores. These are its values along the same lines.

| Share | Fe–O | Pd–O | Pd–F | Fe–F | Pd–Pd |
| --- | --- | --- | --- | --- | --- |
| 0.25 | 0.63 | 0.61 | 0.56 | 0.66 | 0.55 |
| 0.30 | 0.52 | 0.54 | 0.47 | 0.55 | 0.43 |
| 0.35 | 0.34 | 0.41 | 0.33 | 0.37 | 0.30 |
| 0.40 | 0.20 | 0.26 | 0.19 | 0.20 | 0.23 |
| 0.45 | 0.15 | 0.16 | 0.10 | 0.12 | 0.21 |
| 0.50 | 0.23 | 0.16 | 0.11 | 0.16 | 0.21 |
| 0.55 | 0.43 | 0.31 | 0.26 | 0.34 | 0.22 |
| 0.60 | 0.67 | 0.58 | 0.50 | 0.59 | 0.24 |
| 0.65 | 0.82 | 0.78 | 0.72 | 0.76 | 0.31 |
| 0.70 | 0.85 | 0.84 | 0.82 | 0.82 | 0.43 |
| 0.75 | 0.83 | 0.82 | 0.80 | 0.81 | 0.55 |

| Pair | Mean ELF where the density is least |
| --- | --- |
| Fe–O | 0.23 |
| Pd–O | 0.19 |
| Pd–F | 0.15 |
| Fe–F | 0.16 |
| Pd–Pd | 0.17 |

Its maxima above 0.6 that lie over 0.45 Å from every nucleus mark bonding pairs, lone pairs, or the closed outer shell of an anion or a cation. One this close to a heavy atom can lie inside its core. In a void with almost no density the function is unreliable. Those over 0.5 Å beyond the nearest atom's covalent radius aren't listed. This is the highest beside each site.

| Nearest site | ELF | Fractional position | Distance (Å) | Next nearest | Its distance (Å) |
| --- | --- | --- | --- | --- | --- |
| F10 | 0.86 | 0.812 0.361 0.075 | 0.53 | Pd4 | 2.21 |
| O2 | 0.86 | 0.125 0.917 0.925 | 0.58 | Fe2 | 1.48 |
| F4 | 0.86 | 0.688 0.528 0.575 | 0.56 | Pd4 | 2.27 |
| O1 | 0.86 | 0.469 0.611 0.062 | 0.54 | Fe1 | 1.43 |
| F1 | 0.85 | 0.938 0.111 0.244 | 0.54 | Fe3 | 2.16 |
| F12 | 0.85 | 0.469 0.194 0.669 | 0.55 | Fe5 | 2.16 |
| F14 | 0.85 | 0.438 0.528 0.888 | 0.58 | Fe5 | 2.21 |
| F2 | 0.85 | 0.469 0.861 0.744 | 0.56 | Fe5 | 2.13 |
| F8 | 0.85 | 0.531 0.806 0.662 | 0.57 | Fe2 | 2.03 |
| F11 | 0.85 | 0.219 0.972 0.100 | 0.54 | Fe1 | 2.09 |
| F3 | 0.85 | 0.344 0.306 0.788 | 0.55 | Fe5 | 2.14 |
| F9 | 0.85 | 0.344 0.944 0.206 | 0.55 | Fe3 | 2.14 |
| F5 | 0.85 | 0.625 0.139 0.319 | 0.57 | Fe3 | 2.10 |
| F6 | 0.85 | 0.062 0.278 0.331 | 0.53 | Fe1 | 2.05 |
| F13 | 0.85 | 0.625 0.972 0.144 | 0.56 | Fe3 | 2.11 |
| F7 | 0.85 | 0.406 0.083 0.850 | 0.56 | Fe2 | 2.06 |
| Pd4 | 0.71 | 0.875 0.222 0.981 | 0.54 | F4 | 1.65 |
| Pd1 | 0.70 | 0.812 0.694 0.012 | 0.56 | O1 | 1.80 |
| Pd2 | 0.70 | 0.000 0.417 0.506 | 0.54 | O2 | 1.81 |
| Pd3 | 0.70 | 0.375 0.861 0.981 | 0.54 | O2 | 1.77 |

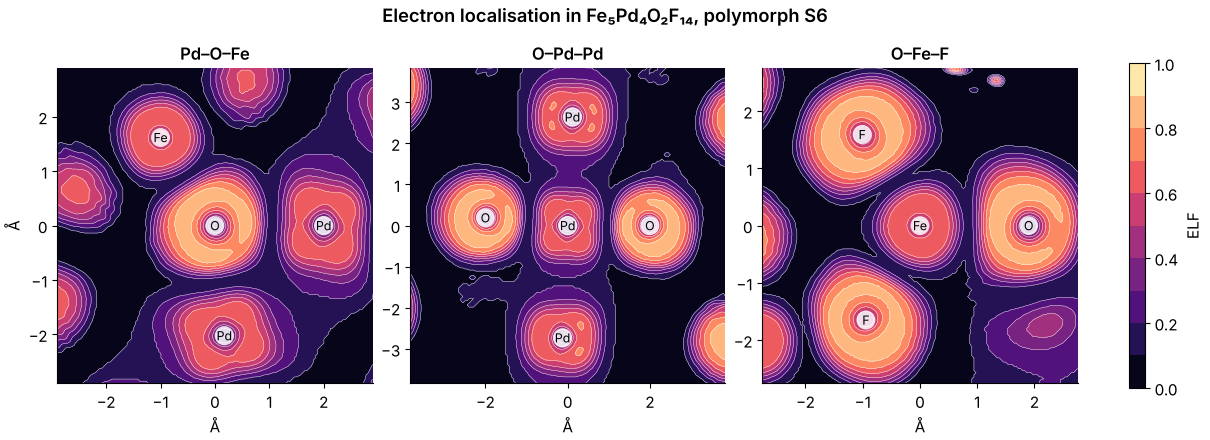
The electron localisation function of the valence electrons in planes through Pd–O–Fe, O–Pd–Pd and O–Fe–F. Atoms within 0.35 Å of a plane are labelled, and values inside their cores mean nothing. Any specks or ragged edges where the density is low are numerical noise.

VASP averages an electron's electrostatic energy in the smooth density over a small sphere round each nucleus. Between atoms of one element, a lower energy tends to bind the core electrons more tightly. It isn't a core level, which also feels exchange and correlation, and the true shape of the atom's own shells inside its sphere. So calculated core levels can split by more or less. These are VASP's values in eV, with the atoms in order of atomic number.

```
 average (electrostatic) potential at core
       1-122.8121       2-122.8120       3-122.8180       4-122.8200       5-119.7007
       6-119.6970       7-119.6841       8-119.9205       9-119.6531      10-119.8803
      11-119.7086      12-119.9036      13-119.6477      14-119.6559      15-119.9100
      16-119.9158      17-119.9047      18-119.7089      19-119.8769      20-119.7025
      21-119.6483      22-119.6778      23-119.7040      24-119.7009      25-119.6975
      26-119.6984      27-119.9160      28-119.9118      29-119.9359      30-119.9343
      31-119.9245      32-119.7014      33 -95.5458      34 -95.5466      35 -95.5339
      36 -95.5330      37 -95.9751      38 -96.0096      39 -95.9876      40 -95.9685
      41 -95.9993      42 -95.9897      43 -99.7273      44 -99.9194      45 -99.8377
      46-100.2217      47 -99.9203      48 -99.7271      49 -99.8352      50-100.2221
```

| Site | Energy at the core (eV) | Below the element's mean (eV) | Madelung potential of the Bader charges (V) | Of the nominal charges (V) |
| --- | --- | --- | --- | --- |
| Fe1 | -95.546 | -0.26 | -19.55 | -20.05 |
| Fe2 | -95.533 | -0.28 | -19.58 | -20.67 |
| Fe3 | -95.972 | +0.16 | -21.64 | -37.21 |
| Fe4 | -96.010 | +0.20 | -21.71 | -43.88 |
| Fe5 | -95.989 | +0.18 | -21.58 | -37.80 |
| Fe6 | -95.999 | +0.19 | -21.81 | -43.38 |
| Pd1 | -99.727 | -0.20 | -4.18 | +9.53 |
| Pd2 | -99.920 | -0.01 | -3.46 | +9.93 |
| Pd3 | -99.836 | -0.09 | -3.50 | +9.93 |
| Pd4 | -100.222 | +0.30 | -4.14 | +11.99 |
| O1 | -122.812 | 0.00 | +11.81 | +44.65 |
| O2 | -122.819 | 0.00 | +11.88 | +44.78 |
| F1 | -119.700 | -0.08 | +8.96 | -9.34 |
| F2 | -119.697 | -0.09 | +9.07 | -9.85 |
| F3 | -119.681 | -0.10 | +9.17 | -8.48 |
| F4 | -119.922 | +0.14 | +7.49 | +24.36 |
| F5 | -119.654 | -0.13 | +9.07 | -5.73 |
| F6 | -119.879 | +0.10 | +9.12 | +0.81 |
| F7 | -119.709 | -0.07 | +9.02 | +3.08 |
| F8 | -119.904 | +0.12 | +9.22 | +0.41 |
| F9 | -119.648 | -0.13 | +9.03 | -7.97 |
| F10 | -119.911 | +0.13 | +7.42 | +24.51 |
| F11 | -119.916 | +0.13 | +9.72 | +12.02 |
| F12 | -119.703 | -0.08 | +9.18 | -6.16 |
| F13 | -119.701 | -0.08 | +8.99 | +3.80 |
| F14 | -119.935 | +0.15 | +9.75 | +11.31 |

The Madelung potentials are Ewald sums over point charges at the other nuclei. A higher one binds electrons more tightly, but it leaves out the atom's own charge and the shapes of its neighbours, so it need not follow small shifts. Their energy, E = ½ Σ qV, is -6.58 eV per atom with the Bader charges and -8.95 with the nominal ones.

## Thermal expansion and heat capacity of polymorph S6

The phonons here are calculated in the learned interatomic potential that was used for the structure search.

A harmonic crystal doesn't expand. A real one does because its frequencies change with strain, so that straining it can lower the phonons' free energy at the cost of some elastic energy. Two routes are taken. The first expands to first order about the static structure, which gives every direction. The second finds the least of the free energy over several volumes, which also gives the bulk modulus against temperature, but it keeps the static shape of the cell at each volume. Neither includes the change of frequency that the phonons' own amplitudes bring.

### Polymorph S6

The structure (P-1, 50 atoms) was taken from DFT and relaxed again in the learned potential, since phonons need a structure at rest in the forces that are used. Its volume went from 13.517 to 14.016 Å³ per atom, a change of 3.7%, and the furthest that an atom moved within the cell was 0.210 Å. The conventional cell is then a = 5.370, b = 5.468 and c = 27.457 Å, with α = 92.0°, β = 91.2° and γ = 119.5°.

The force constants come from moving each of the 50 atoms of the primitive cell by ±0.02 Å along three axes, in a supercell of 2900 atoms whose shortest repeat is 37.4 Å. On a mesh of 12×12×2 wave vectors, which avoids Γ, the frequencies reach 19.72 THz and average 8.51 THz. The lowest is 0.28 THz, so none is imaginary.

The mesh's modes are spread as follows, per atom of the crystal. Each mode is divided among the elements by their shares of its kinetic energy.

| Frequency (THz) | All | O | F | Fe | Pd |
| --- | --- | --- | --- | --- | --- |
| 0.00 to 0.66 | 0.0032 | 0.0001 | 0.0008 | 0.0009 | 0.0014 |
| 0.66 to 1.32 | 0.0232 | 0.0009 | 0.0058 | 0.0054 | 0.0110 |
| 1.32 to 1.97 | 0.0857 | 0.0032 | 0.0270 | 0.0208 | 0.0346 |
| 1.97 to 2.63 | 0.1224 | 0.0029 | 0.0543 | 0.0328 | 0.0324 |
| 2.63 to 3.29 | 0.1644 | 0.0021 | 0.0872 | 0.0307 | 0.0445 |
| 3.29 to 3.95 | 0.2192 | 0.0030 | 0.1010 | 0.0270 | 0.0881 |
| 3.95 to 4.60 | 0.1776 | 0.0023 | 0.1032 | 0.0258 | 0.0462 |
| 4.60 to 5.26 | 0.1719 | 0.0017 | 0.1021 | 0.0273 | 0.0408 |
| 5.26 to 5.92 | 0.1822 | 0.0014 | 0.1166 | 0.0350 | 0.0292 |
| 5.92 to 6.58 | 0.2065 | 0.0016 | 0.1313 | 0.0414 | 0.0323 |
| 6.58 to 7.23 | 0.1954 | 0.0015 | 0.1231 | 0.0330 | 0.0378 |
| 7.23 to 7.89 | 0.1404 | 0.0017 | 0.0839 | 0.0203 | 0.0345 |
| 7.89 to 8.55 | 0.0907 | 0.0013 | 0.0570 | 0.0202 | 0.0122 |
| 8.55 to 9.21 | 0.1026 | 0.0012 | 0.0665 | 0.0313 | 0.0037 |
| 9.21 to 9.86 | 0.0421 | 0.0004 | 0.0249 | 0.0159 | 0.0010 |
| 9.86 to 10.52 | 0.0924 | 0.0011 | 0.0466 | 0.0434 | 0.0013 |
| 10.52 to 11.18 | 0.0715 | 0.0004 | 0.0291 | 0.0413 | 0.0006 |
| 11.18 to 11.84 | 0.0754 | 0.0004 | 0.0196 | 0.0552 | 0.0002 |
| 11.84 to 12.49 | 0.0331 | 0.0003 | 0.0089 | 0.0238 | 0.0001 |
| 12.49 to 13.15 | 0.0593 | 0.0179 | 0.0380 | 0.0021 | 0.0013 |
| 13.15 to 13.81 | 0.1222 | 0.0510 | 0.0556 | 0.0085 | 0.0072 |
| 13.81 to 14.47 | 0.0888 | 0.0053 | 0.0711 | 0.0112 | 0.0012 |
| 14.47 to 15.12 | 0.1275 | 0.0344 | 0.0759 | 0.0095 | 0.0076 |
| 15.12 to 15.78 | 0.1596 | 0.0318 | 0.1043 | 0.0158 | 0.0076 |
| 15.78 to 16.44 | 0.0426 | 0.0019 | 0.0350 | 0.0048 | 0.0008 |
| 17.10 to 17.75 | 0.0164 | 0.0003 | 0.0137 | 0.0024 | 0.0000 |
| 17.75 to 18.41 | 0.0493 | 0.0011 | 0.0429 | 0.0052 | 0.0001 |
| 18.41 to 19.07 | 0.0612 | 0.0079 | 0.0480 | 0.0053 | 0.0001 |
| 19.07 to 19.73 | 0.0731 | 0.0610 | 0.0065 | 0.0036 | 0.0020 |

#### Heat capacity and entropy

With x = hν/kT, a mode adds k·x²eˣ/(eˣ − 1)² to the heat capacity, k[x/(eˣ − 1) − ln(1 − e⁻ˣ)] to the entropy, and hν/2 + kT ln(1 − e⁻ˣ) to the free energy. These are averaged over the mesh, and given per atom. The mean square frequency is 97.11 THz², which corresponds to a Debye temperature of (h/k)·√(5⟨ν²⟩/3) = 611 K.

| T (K) | Free energy (meV) | Energy (meV) | Entropy (k) | Cv (k) | Cv (J/(g K)) |
| --- | --- | --- | --- | --- | --- |
| 0 | 52.81 | 52.81 | 0.0000 | 0.0000 | 0.0000 |
| 30 | 52.77 | 52.95 | 0.0712 | 0.1855 | 0.0384 |
| 40 | 52.67 | 53.17 | 0.1448 | 0.3369 | 0.0698 |
| 50 | 52.51 | 53.53 | 0.2376 | 0.5017 | 0.1040 |
| 75 | 51.70 | 55.05 | 0.5182 | 0.9018 | 0.1869 |
| 100 | 50.26 | 57.38 | 0.8259 | 1.2432 | 0.2577 |
| 125 | 48.15 | 60.37 | 1.1347 | 1.5264 | 0.3164 |
| 150 | 45.38 | 63.92 | 1.4344 | 1.7606 | 0.3649 |
| 200 | 37.97 | 72.31 | 1.9922 | 2.1112 | 0.4376 |
| 250 | 28.29 | 81.94 | 2.4903 | 2.3463 | 0.4863 |
| 300 | 16.59 | 92.42 | 2.9331 | 2.5056 | 0.5193 |
| 350 | 3.09 | 103.47 | 3.3282 | 2.6161 | 0.5422 |
| 400 | −12.03 | 114.92 | 3.6829 | 2.6947 | 0.5585 |
| 450 | −28.60 | 126.66 | 4.0038 | 2.7522 | 0.5704 |
| 500 | −46.49 | 138.61 | 4.2961 | 2.7953 | 0.5794 |
| 600 | −85.79 | 162.98 | 4.8114 | 2.8541 | 0.5916 |
| 700 | −129.21 | 187.74 | 5.2543 | 2.8911 | 0.5992 |
| 800 | −176.19 | 212.77 | 5.6421 | 2.9157 | 0.6043 |
| 900 | −226.32 | 237.97 | 5.9865 | 2.9329 | 0.6079 |
| 1000 | −279.27 | 263.30 | 6.2962 | 2.9454 | 0.6105 |

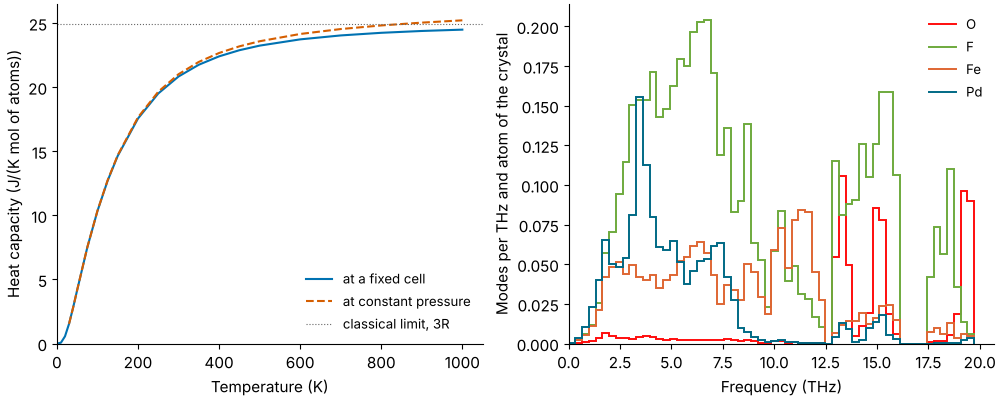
The lattice's heat capacity in S6 (left), and the density of the phonons from which it comes, divided among the elements by their shares of each mode's kinetic energy (right).

#### Stiffness

The cell was strained by ±0.6% in each of the six Voigt directions, with shears as engineering strains, and its atoms were relaxed each time. x, y and z are the Cartesian axes in which the conventional cell's unit vectors are a = (1.000, −0.001, 0.002), b = (−0.491, 0.871, −0.001), c = (−0.023, −0.052, 0.998). Stresses are in GPa, and positive in tension.

| Strain | xx | yy | zz | yz | xz | xy | Energy (meV/atom) | Largest shift (Å) |
| --- | --- | --- | --- | --- | --- | --- | --- | --- |
| +xx | 0.630 | 0.196 | 0.067 | 0.004 | −0.026 | −0.008 | 0.168 | 0.023 |
| −xx | −0.657 | −0.204 | −0.071 | −0.005 | 0.024 | 0.008 | 0.173 | 0.023 |
| +yy | 0.195 | 0.479 | 0.025 | −0.057 | −0.023 | 0.011 | 0.128 | 0.027 |
| −yy | −0.206 | −0.499 | −0.028 | 0.059 | 0.022 | −0.011 | 0.131 | 0.027 |
| +zz | 0.066 | 0.024 | 0.247 | 0.000 | −0.029 | −0.003 | 0.065 | 0.024 |
| −zz | −0.070 | −0.028 | −0.248 | −0.001 | 0.028 | 0.003 | 0.065 | 0.023 |
| +yz | 0.003 | −0.059 | 0.000 | 0.158 | 0.019 | −0.011 | 0.043 | 0.022 |
| −yz | −0.006 | 0.058 | −0.001 | −0.161 | −0.020 | 0.010 | 0.043 | 0.021 |
| +xz | −0.025 | −0.023 | −0.028 | 0.019 | 0.183 | 0.040 | 0.049 | 0.019 |
| −xz | 0.026 | 0.022 | 0.028 | −0.019 | −0.183 | −0.040 | 0.050 | 0.019 |
| +xy | −0.008 | 0.010 | −0.003 | −0.011 | 0.040 | 0.162 | 0.044 | 0.019 |
| −xy | 0.008 | −0.013 | 0.003 | 0.010 | −0.040 | −0.162 | 0.044 | 0.018 |

Each column of the stiffness is the difference between two such stresses over 0.012. So C₁₁ = (0.630 − (−0.657))/0.012 = 107.2 GPa. Making the matrix symmetric and giving it the relaxed structure's symmetry changes no entry by more than 0.1 GPa.

| C (GPa) | xx | yy | zz | yz | xz | xy |
| --- | --- | --- | --- | --- | --- | --- |
| xx | 107.2 | 33.4 | 11.5 | 0.8 | −4.2 | −1.3 |
| yy | 33.4 | 81.5 | 4.4 | −9.7 | −3.8 | 1.9 |
| zz | 11.5 | 4.4 | 41.2 | 0.1 | −4.7 | −0.5 |
| yz | 0.8 | −9.7 | 0.1 | 26.6 | 3.2 | −1.7 |
| xz | −4.2 | −3.8 | −4.7 | 3.2 | 30.5 | 6.7 |
| xy | −1.3 | 1.9 | −0.5 | −1.7 | 6.7 | 27.0 |

Its least eigenvalue is 19.7 GPa, so it resists every strain. Its inverse is the compliance S, and one over the sum of S's upper left nine entries is the static bulk modulus under even pressure, 27.3 GPa.

#### Grüneisen parameters

The force constants were calculated again in each of the twelve strained cells. A mode with eigenvector e and angular frequency ω then has γᵢ = −⟨e|∂D/∂εᵢ|e⟩/(2ω²) = −∂ln ω/∂εᵢ, where D is the dynamical matrix, and its volume parameter is the mean of γ along x, y and z. The optical modes at Γ are these. Modes within 0.005 THz share their mean. No separate long-range electric term is added to the phonons, so the splitting of longitudinal from transverse optical modes is missing at Γ and rough near it.

| Mode | THz | Mostly | γ xx | γ yy | γ zz | γ volume |
| --- | --- | --- | --- | --- | --- | --- |
| 4 | 0.77 | Pd 75% | 0.13 | 1.78 | 1.30 | 1.07 |
| 5 | 0.80 | Fe 48% | −0.05 | 0.85 | −0.43 | 0.12 |
| 6 | 0.85 | Pd 64% | 1.55 | 1.23 | 1.06 | 1.28 |
| 7 | 0.91 | F 46% | 1.20 | 0.92 | −0.06 | 0.69 |
| 8 | 0.93 | Pd 72% | −0.64 | 0.42 | 0.67 | 0.15 |
| 9 | 1.24 | F 39% | −0.38 | 0.27 | −0.18 | −0.10 |
| 10 | 1.71 | F 51% | −0.13 | 0.50 | −0.18 | 0.06 |
| 11 | 1.83 | Pd 36% | −0.49 | −0.45 | 0.16 | −0.26 |
| 12 | 2.02 | F 61% | 0.91 | 1.91 | 2.55 | 1.79 |
| 13 | 2.04 | F 51% | 0.38 | 0.17 | 0.08 | 0.21 |
| 14 | 2.13 | F 64% | 1.10 | 2.53 | 2.27 | 1.97 |
| 15 | 2.18 | F 61% | 0.74 | 1.27 | 1.18 | 1.06 |
| 16 | 2.55 | F 69% | 0.80 | 2.51 | 3.87 | 2.39 |
| 17 | 2.67 | F 72% | 0.71 | 1.27 | 2.52 | 1.50 |
| 18 | 2.76 | F 80% | 0.74 | 3.63 | 3.49 | 2.62 |
| 19 | 2.93 | F 73% | 2.00 | 1.58 | 2.95 | 2.17 |
| 20 | 2.94 | F 90% | 2.00 | 1.58 | 2.95 | 2.17 |
| 21 | 3.03 | F 80% | −0.15 | 1.97 | 2.63 | 1.48 |
| 22 | 3.10 | F 86% | −0.31 | 2.00 | 2.75 | 1.48 |
| 23 | 3.11 | F 85% | 1.36 | 1.20 | 2.54 | 1.70 |
| 24 | 3.27 | F 80% | 0.95 | 0.48 | 2.03 | 1.15 |
| 25 | 3.41 | F 61% | 1.33 | 1.13 | 1.67 | 1.38 |
| 26 | 3.47 | F 57% | 0.45 | 1.09 | 0.17 | 0.57 |
| 27 | 3.47 | Pd 66% | 0.45 | 1.09 | 0.17 | 0.57 |
| 28 | 3.52 | Pd 74% | 0.60 | 0.69 | 0.04 | 0.44 |
| 29 | 3.59 | Pd 72% | 0.83 | 1.26 | 0.69 | 0.93 |
| 30 | 3.63 | Pd 60% | 0.43 | 0.98 | 0.72 | 0.71 |
| 31 | 3.65 | Pd 48% | 0.25 | 0.87 | 0.58 | 0.57 |
| 32 | 3.74 | F 69% | 0.48 | 1.70 | −0.05 | 0.71 |
| 33 | 3.80 | Pd 59% | 0.03 | 0.82 | 0.27 | 0.37 |
| 34 | 3.88 | Pd 73% | 1.38 | 3.21 | 0.44 | 1.68 |
| 35 | 3.93 | Pd 83% | 1.16 | 2.40 | 0.28 | 1.28 |
| 36 | 4.00 | Pd 46% | 1.28 | 1.50 | 1.32 | 1.37 |
| 37 | 4.16 | F 61% | 0.24 | 1.28 | 0.91 | 0.81 |
| 38 | 4.26 | F 55% | 0.96 | 1.04 | 1.09 | 1.03 |
| 39 | 4.32 | F 52% | 0.76 | 1.31 | 0.56 | 0.88 |
| 40 | 4.38 | F 49% | 1.17 | 1.01 | 0.56 | 0.91 |
| 41 | 4.58 | F 76% | 0.12 | 0.41 | 2.04 | 0.86 |
| 42 | 4.68 | F 78% | 0.36 | 0.29 | 2.10 | 0.92 |
| 43 | 4.95 | Pd 48% | 0.54 | 0.85 | 0.19 | 0.53 |
| 44 | 5.01 | F 79% | −0.17 | 0.81 | 0.06 | 0.23 |
| 45 | 5.06 | Pd 66% | 1.41 | 1.11 | 0.27 | 0.93 |
| 46 | 5.16 | F 80% | −0.27 | 0.28 | 1.52 | 0.51 |
| 47 | 5.22 | F 93% | −0.36 | −0.36 | 1.83 | 0.37 |
| 48 | 5.22 | F 71% | 0.28 | 1.24 | 0.99 | 0.83 |
| 49 | 5.30 | F 80% | 0.03 | 0.25 | 0.68 | 0.32 |
| 50 | 5.30 | F 78% | 1.62 | 1.56 | 2.13 | 1.77 |
| 51 | 5.36 | F 63% | 1.85 | 1.92 | 2.20 | 1.99 |
| 52 | 5.51 | F 54% | 0.03 | 0.24 | 0.05 | 0.11 |
| 53 | 5.69 | F 76% | 0.35 | 0.40 | 0.95 | 0.57 |
| 54 | 5.70 | F 67% | 0.65 | 0.51 | 0.65 | 0.60 |
| 55 | 5.80 | F 74% | 1.66 | 0.62 | 1.19 | 1.16 |
| 56 | 5.90 | F 60% | 0.09 | −0.18 | 0.62 | 0.18 |
| 57 | 5.93 | F 71% | 0.09 | 0.83 | 1.06 | 0.66 |
| 58 | 6.04 | F 65% | 0.12 | 0.19 | 0.75 | 0.35 |
| 59 | 6.11 | F 65% | 0.24 | 0.25 | 0.47 | 0.32 |
| 60 | 6.20 | F 51% | 0.07 | 0.14 | −0.11 | 0.03 |
| 61 | 6.27 | F 65% | 0.42 | 0.07 | 0.10 | 0.20 |
| 62 | 6.27 | F 58% | 0.42 | 0.07 | 0.10 | 0.20 |
| 63 | 6.35 | F 55% | 0.48 | 0.09 | 0.55 | 0.37 |
| 64 | 6.37 | F 59% | 0.45 | −0.04 | 0.62 | 0.35 |
| 65 | 6.44 | F 57% | 0.21 | −0.02 | 0.28 | 0.16 |
| 66 | 6.46 | F 56% | 0.32 | 0.06 | 0.32 | 0.23 |
| 67 | 6.66 | F 61% | 0.27 | 0.14 | 0.33 | 0.25 |
| 68 | 6.83 | F 57% | 0.23 | 0.07 | 0.21 | 0.17 |
| 69 | 6.85 | F 78% | 0.47 | 0.75 | 0.31 | 0.51 |
| 70 | 6.89 | F 73% | −0.06 | 0.16 | 0.29 | 0.13 |
| 71 | 6.96 | F 72% | 0.19 | −0.01 | 0.43 | 0.20 |
| 72 | 7.05 | F 78% | 1.10 | 0.12 | 0.34 | 0.52 |
| 73 | 7.21 | F 76% | 0.03 | 0.50 | 0.60 | 0.38 |
| 74 | 7.27 | F 72% | 0.46 | 0.21 | 0.50 | 0.39 |
| 75 | 7.38 | Pd 46% | 0.91 | 2.00 | 0.27 | 1.06 |
| 76 | 7.56 | Pd 86% | 2.00 | 2.68 | 0.12 | 1.60 |
| 77 | 7.63 | Pd 42% | 1.23 | 1.18 | 0.30 | 0.90 |
| 78 | 7.69 | Pd 57% | 2.01 | 1.43 | 0.18 | 1.20 |
| 79 | 7.80 | Pd 85% | 2.68 | 1.77 | 0.16 | 1.54 |
| 80 | 7.83 | F 58% | 1.21 | 0.97 | 0.46 | 0.88 |
| 81 | 7.89 | F 97% | 0.02 | 0.39 | 0.63 | 0.35 |
| 82 | 7.93 | F 61% | 0.85 | 0.68 | 0.39 | 0.64 |
| 83 | 8.15 | Pd 43% | 1.67 | 1.55 | 0.84 | 1.35 |
| 84 | 8.36 | F 66% | 1.28 | 1.43 | 1.28 | 1.33 |
| 85 | 8.44 | Pd 55% | 1.44 | 1.14 | 0.25 | 0.94 |
| 86 | 8.49 | F 65% | 1.23 | 1.15 | 1.23 | 1.20 |
| 87 | 8.58 | F 92% | 1.08 | 1.07 | 1.26 | 1.14 |
| 88 | 8.62 | F 53% | 1.36 | 1.07 | 1.00 | 1.14 |
| 89 | 8.68 | F 95% | 1.15 | 0.70 | 1.05 | 0.97 |
| 90 | 8.77 | F 51% | 1.42 | 0.75 | 1.34 | 1.17 |
| 91 | 8.82 | F 89% | 1.24 | 1.07 | 1.16 | 1.16 |
| 92 | 8.87 | F 80% | 1.18 | 0.91 | 1.06 | 1.05 |
| 93 | 9.15 | F 53% | 0.63 | 0.93 | 0.87 | 0.81 |
| 94 | 9.15 | F 53% | 0.65 | 1.54 | 0.54 | 0.91 |
| 95 | 9.27 | F 51% | 1.32 | 0.47 | 1.02 | 0.94 |
| 96 | 9.37 | F 52% | 1.31 | 0.44 | 0.37 | 0.71 |
| 97 | 9.47 | Fe 63% | 0.47 | 1.76 | 0.65 | 0.96 |
| 98 | 9.72 | Fe 63% | 1.26 | 0.18 | 0.45 | 0.63 |
| 99 | 10.04 | F 56% | 1.00 | 0.40 | 0.59 | 0.66 |
| 100 | 10.12 | F 62% | 1.17 | 0.40 | 0.82 | 0.80 |
| 101 | 10.19 | F 56% | 0.55 | 1.43 | 0.82 | 0.94 |
| 102 | 10.36 | F 59% | 1.17 | 0.15 | 0.84 | 0.72 |
| 103 | 10.60 | F 50% | 1.18 | 0.44 | 0.56 | 0.72 |
| 104 | 10.63 | Fe 73% | 0.49 | 1.35 | 0.22 | 0.68 |
| 105 | 10.64 | F 49% | 0.83 | 0.80 | 0.38 | 0.67 |
| 106 | 10.64 | Fe 73% | 0.83 | 0.80 | 0.38 | 0.67 |
| 107 | 11.00 | Fe 73% | 0.80 | 0.42 | 0.66 | 0.62 |
| 108 | 11.02 | Fe 76% | 0.82 | 0.43 | 0.69 | 0.64 |
| 109 | 11.14 | Fe 80% | 1.03 | 0.47 | 0.85 | 0.78 |
| 110 | 11.19 | Fe 80% | 1.15 | 0.33 | 0.96 | 0.81 |
| 111 | 12.88 | O 48% | 0.00 | −0.35 | 0.47 | 0.04 |
| 112 | 12.91 | O 87% | −0.22 | −0.67 | 0.52 | −0.12 |
| 113 | 12.94 | F 53% | 0.05 | −0.02 | 0.17 | 0.07 |
| 114 | 13.06 | F 48% | 0.10 | −0.03 | 0.15 | 0.07 |
| 115 | 13.08 | F 71% | −0.33 | −0.23 | 0.66 | 0.03 |
| 116 | 13.12 | O 71% | −0.27 | −0.33 | 0.42 | −0.06 |
| 117 | 13.15 | O 49% | 0.15 | −0.05 | 0.14 | 0.08 |
| 118 | 13.28 | F 92% | 0.05 | 0.00 | 0.35 | 0.14 |
| 119 | 13.74 | F 82% | 0.55 | 0.37 | 0.20 | 0.37 |
| 120 | 13.77 | F 84% | 0.39 | 0.49 | 0.02 | 0.30 |
| 121 | 13.78 | F 82% | 0.41 | 0.56 | 0.05 | 0.34 |
| 122 | 13.90 | F 82% | 0.77 | 0.23 | 0.15 | 0.38 |
| 123 | 14.40 | F 84% | 0.25 | 0.51 | −0.12 | 0.21 |
| 124 | 14.51 | F 80% | 0.45 | 0.12 | 0.23 | 0.27 |
| 125 | 14.58 | F 82% | 0.30 | 0.13 | −0.14 | 0.10 |
| 126 | 14.61 | F 69% | 0.54 | 0.20 | 0.28 | 0.34 |
| 127 | 14.87 | F 81% | 0.19 | 0.19 | 0.19 | 0.19 |
| 128 | 14.99 | F 52% | 0.30 | 0.20 | 0.27 | 0.26 |
| 129 | 15.12 | F 52% | 0.23 | −0.05 | 0.22 | 0.13 |
| 130 | 15.13 | O 43% | −0.04 | −0.24 | 0.35 | 0.02 |
| 131 | 15.30 | F 66% | 0.04 | 0.15 | −0.04 | 0.05 |
| 132 | 15.33 | O 51% | −0.10 | −0.05 | 0.23 | 0.03 |
| 133 | 15.43 | O 50% | −0.10 | −0.18 | 0.29 | 0.00 |
| 134 | 15.46 | O 45% | −0.02 | −0.17 | 0.30 | 0.04 |
| 135 | 15.53 | F 72% | 0.47 | 0.33 | −0.02 | 0.26 |
| 136 | 15.61 | F 79% | 0.14 | 0.24 | −0.02 | 0.12 |
| 137 | 15.68 | F 71% | 0.80 | −0.07 | −0.04 | 0.23 |
| 138 | 15.70 | F 79% | 0.60 | 0.01 | 0.15 | 0.25 |
| 139 | 15.81 | F 83% | 0.42 | 0.31 | 0.12 | 0.28 |
| 140 | 15.88 | F 84% | 0.61 | −0.04 | −0.04 | 0.18 |
| 141 | 17.53 | F 80% | 0.40 | 0.27 | −0.35 | 0.11 |
| 142 | 17.62 | F 84% | 0.53 | 0.14 | −0.47 | 0.07 |
| 143 | 18.56 | F 80% | 0.32 | 0.12 | −0.33 | 0.04 |
| 144 | 18.61 | F 89% | 0.34 | 0.10 | −0.42 | 0.01 |
| 145 | 18.85 | F 74% | 0.22 | 0.04 | −0.23 | 0.01 |
| 146 | 18.90 | F 94% | 0.18 | 0.02 | −0.40 | −0.06 |
| 147 | 19.00 | O 79% | 0.32 | −0.05 | 0.40 | 0.22 |
| 148 | 19.02 | O 63% | 0.27 | −0.05 | 0.24 | 0.15 |
| 149 | 19.72 | O 88% | 0.37 | 0.02 | 0.34 | 0.24 |
| 150 | 19.73 | O 88% | 0.37 | 0.02 | 0.34 | 0.24 |

Over the whole mesh, with the branches numbered by frequency at each wave vector:

| Branch | Range (THz) | Mean γ | Its standard deviation | Heat capacity at 300 K (k) | Mostly |
| --- | --- | --- | --- | --- | --- |
| 1 | 0.28 to 1.88 | −0.40 | 0.39 | 0.995 | Pd 49% |
| 2 | 0.29 to 1.94 | −0.15 | 0.41 | 0.995 | Pd 56% |
| 3 | 0.45 to 2.00 | 0.24 | 0.47 | 0.994 | Pd 46% |
| 4 | 0.64 to 2.08 | 0.45 | 0.42 | 0.994 | Pd 46% |
| 5 | 0.69 to 2.37 | 0.21 | 0.41 | 0.993 | F 37% |
| 6 | 0.80 to 2.42 | 0.41 | 0.35 | 0.992 | F 37% |
| 7 | 0.98 to 2.54 | 0.49 | 0.38 | 0.991 | F 37% |
| 8 | 1.06 to 2.58 | 0.51 | 0.37 | 0.990 | F 40% |
| 9 | 1.29 to 2.70 | 0.47 | 0.35 | 0.989 | F 45% |
| 10 | 1.62 to 2.79 | 0.48 | 0.35 | 0.988 | F 46% |
| 11 | 1.79 to 2.87 | 0.54 | 0.42 | 0.987 | F 44% |
| 12 | 1.93 to 2.90 | 0.55 | 0.37 | 0.986 | F 45% |
| 13 | 2.11 to 3.03 | 0.80 | 0.43 | 0.985 | F 51% |
| 14 | 2.16 to 3.07 | 0.78 | 0.49 | 0.984 | F 54% |
| 15 | 2.21 to 3.11 | 0.85 | 0.45 | 0.983 | F 58% |
| 16 | 2.46 to 3.19 | 0.88 | 0.49 | 0.982 | F 55% |
| 17 | 2.69 to 3.26 | 0.96 | 0.64 | 0.981 | F 54% |
| 18 | 2.78 to 3.31 | 0.98 | 0.62 | 0.979 | F 53% |
| 19 | 2.92 to 3.37 | 0.94 | 0.52 | 0.979 | F 54% |
| 20 | 2.94 to 3.42 | 0.91 | 0.46 | 0.978 | F 52% |
| 21 | 3.03 to 3.46 | 0.86 | 0.34 | 0.977 | F 52% |
| 22 | 3.09 to 3.50 | 0.79 | 0.32 | 0.976 | F 49% |
| 23 | 3.17 to 3.56 | 0.72 | 0.30 | 0.975 | F 46% |
| 24 | 3.28 to 3.62 | 0.65 | 0.28 | 0.974 | Pd 44% |
| 25 | 3.37 to 3.66 | 0.58 | 0.31 | 0.973 | Pd 47% |
| 26 | 3.43 to 3.73 | 0.57 | 0.23 | 0.973 | Pd 48% |
| 27 | 3.49 to 3.80 | 0.62 | 0.23 | 0.972 | F 44% |
| 28 | 3.52 to 3.90 | 0.63 | 0.24 | 0.971 | F 48% |
| 29 | 3.56 to 3.95 | 0.70 | 0.25 | 0.970 | F 52% |
| 30 | 3.63 to 4.04 | 0.74 | 0.25 | 0.969 | F 54% |
| 31 | 3.66 to 4.12 | 0.79 | 0.27 | 0.968 | F 57% |
| 32 | 3.76 to 4.17 | 0.77 | 0.27 | 0.967 | F 57% |
| 33 | 3.81 to 4.24 | 0.70 | 0.25 | 0.966 | F 60% |
| 34 | 3.87 to 4.32 | 0.78 | 0.29 | 0.965 | F 58% |
| 35 | 3.93 to 4.40 | 0.79 | 0.28 | 0.964 | F 54% |
| 36 | 3.98 to 4.50 | 0.75 | 0.25 | 0.962 | F 56% |
| 37 | 4.15 to 4.56 | 0.71 | 0.18 | 0.961 | F 59% |
| 38 | 4.21 to 4.60 | 0.71 | 0.23 | 0.960 | F 59% |
| 39 | 4.28 to 4.70 | 0.71 | 0.26 | 0.958 | F 57% |
| 40 | 4.37 to 4.75 | 0.74 | 0.26 | 0.957 | F 57% |
| 41 | 4.52 to 4.82 | 0.70 | 0.25 | 0.955 | F 63% |
| 42 | 4.62 to 4.88 | 0.65 | 0.24 | 0.953 | F 60% |
| 43 | 4.68 to 4.96 | 0.62 | 0.24 | 0.952 | F 57% |
| 44 | 4.73 to 5.08 | 0.63 | 0.23 | 0.950 | F 57% |
| 45 | 4.85 to 5.11 | 0.54 | 0.23 | 0.949 | F 61% |
| 46 | 4.91 to 5.17 | 0.62 | 0.25 | 0.947 | F 62% |
| 47 | 5.01 to 5.24 | 0.70 | 0.25 | 0.946 | F 60% |
| 48 | 5.06 to 5.31 | 0.69 | 0.24 | 0.944 | F 58% |
| 49 | 5.12 to 5.39 | 0.71 | 0.25 | 0.943 | F 60% |
| 50 | 5.22 to 5.47 | 0.73 | 0.29 | 0.941 | F 63% |
| 51 | 5.28 to 5.53 | 0.68 | 0.25 | 0.940 | F 63% |
| 52 | 5.31 to 5.61 | 0.58 | 0.25 | 0.938 | F 62% |
| 53 | 5.42 to 5.69 | 0.55 | 0.24 | 0.937 | F 65% |
| 54 | 5.50 to 5.78 | 0.53 | 0.25 | 0.935 | F 66% |
| 55 | 5.55 to 5.83 | 0.54 | 0.26 | 0.933 | F 65% |
| 56 | 5.59 to 5.90 | 0.51 | 0.25 | 0.932 | F 62% |
| 57 | 5.68 to 5.97 | 0.56 | 0.27 | 0.930 | F 67% |
| 58 | 5.75 to 6.06 | 0.58 | 0.24 | 0.929 | F 66% |
| 59 | 5.87 to 6.12 | 0.63 | 0.22 | 0.927 | F 66% |
| 60 | 5.95 to 6.19 | 0.60 | 0.25 | 0.925 | F 64% |
| 61 | 6.00 to 6.26 | 0.61 | 0.26 | 0.924 | F 63% |
| 62 | 6.05 to 6.30 | 0.66 | 0.26 | 0.922 | F 65% |
| 63 | 6.10 to 6.35 | 0.66 | 0.24 | 0.921 | F 63% |
| 64 | 6.17 to 6.39 | 0.61 | 0.25 | 0.919 | F 61% |
| 65 | 6.22 to 6.53 | 0.65 | 0.20 | 0.918 | F 62% |
| 66 | 6.31 to 6.63 | 0.63 | 0.20 | 0.916 | F 64% |
| 67 | 6.37 to 6.72 | 0.62 | 0.23 | 0.914 | F 62% |
| 68 | 6.41 to 6.82 | 0.61 | 0.23 | 0.913 | F 64% |
| 69 | 6.45 to 6.86 | 0.61 | 0.23 | 0.911 | F 64% |
| 70 | 6.49 to 6.96 | 0.64 | 0.23 | 0.910 | F 64% |
| 71 | 6.52 to 7.07 | 0.63 | 0.19 | 0.908 | F 66% |
| 72 | 6.60 to 7.14 | 0.62 | 0.19 | 0.906 | F 68% |
| 73 | 6.67 to 7.22 | 0.64 | 0.19 | 0.905 | F 66% |
| 74 | 6.73 to 7.27 | 0.67 | 0.23 | 0.903 | F 62% |
| 75 | 6.77 to 7.45 | 0.93 | 0.31 | 0.901 | F 50% |
| 76 | 6.84 to 7.53 | 0.94 | 0.30 | 0.899 | F 49% |
| 77 | 6.91 to 7.63 | 0.96 | 0.32 | 0.897 | F 47% |
| 78 | 6.96 to 7.71 | 0.91 | 0.31 | 0.896 | F 47% |
| 79 | 6.99 to 7.79 | 0.78 | 0.23 | 0.893 | F 68% |
| 80 | 7.04 to 7.83 | 0.77 | 0.18 | 0.891 | F 75% |
| 81 | 7.18 to 7.89 | 0.83 | 0.23 | 0.888 | F 71% |
| 82 | 7.24 to 7.92 | 0.94 | 0.19 | 0.886 | F 66% |
| 83 | 7.34 to 8.20 | 1.04 | 0.14 | 0.883 | F 62% |
| 84 | 7.45 to 8.32 | 1.01 | 0.13 | 0.881 | F 60% |
| 85 | 7.62 to 8.41 | 1.01 | 0.11 | 0.878 | F 56% |
| 86 | 7.73 to 8.52 | 0.95 | 0.12 | 0.874 | F 54% |
| 87 | 7.86 to 8.59 | 0.97 | 0.11 | 0.870 | F 64% |
| 88 | 8.02 to 8.62 | 0.92 | 0.11 | 0.867 | F 65% |
| 89 | 8.27 to 8.67 | 1.08 | 0.08 | 0.860 | F 75% |
| 90 | 8.33 to 8.77 | 1.07 | 0.09 | 0.857 | F 74% |
| 91 | 8.42 to 8.86 | 1.06 | 0.10 | 0.854 | F 73% |
| 92 | 8.55 to 8.88 | 1.02 | 0.08 | 0.852 | F 69% |
| 93 | 8.70 to 9.13 | 0.97 | 0.10 | 0.847 | F 56% |
| 94 | 8.88 to 9.40 | 0.94 | 0.10 | 0.841 | F 55% |
| 95 | 9.03 to 9.47 | 0.93 | 0.08 | 0.836 | F 60% |
| 96 | 9.22 to 9.69 | 0.90 | 0.08 | 0.829 | F 65% |
| 97 | 9.49 to 10.18 | 0.81 | 0.09 | 0.814 | Fe 55% |
| 98 | 9.73 to 10.22 | 0.80 | 0.09 | 0.810 | F 49% |
| 99 | 10.04 to 10.43 | 0.76 | 0.08 | 0.804 | F 54% |
| 100 | 10.07 to 10.49 | 0.76 | 0.07 | 0.800 | F 50% |
| 101 | 10.17 to 10.75 | 0.80 | 0.06 | 0.796 | F 50% |
| 102 | 10.29 to 10.99 | 0.77 | 0.08 | 0.790 | Fe 51% |
| 103 | 10.58 to 11.16 | 0.76 | 0.09 | 0.781 | Fe 53% |
| 104 | 10.63 to 11.27 | 0.76 | 0.10 | 0.777 | Fe 58% |
| 105 | 10.68 to 11.78 | 0.67 | 0.12 | 0.768 | Fe 70% |
| 106 | 10.70 to 11.81 | 0.75 | 0.07 | 0.765 | Fe 74% |
| 107 | 11.01 to 11.98 | 0.75 | 0.10 | 0.758 | Fe 74% |
| 108 | 11.03 to 12.01 | 0.76 | 0.08 | 0.756 | Fe 75% |
| 109 | 11.16 to 12.44 | 0.75 | 0.11 | 0.745 | Fe 72% |
| 110 | 11.21 to 12.46 | 0.79 | 0.05 | 0.742 | Fe 72% |
| 111 | 12.86 to 13.01 | 0.02 | 0.05 | 0.708 | F 80% |
| 112 | 12.89 to 13.04 | −0.02 | 0.04 | 0.707 | F 72% |
| 113 | 12.95 to 13.30 | −0.02 | 0.12 | 0.700 | O 59% |
| 114 | 13.00 to 13.32 | −0.09 | 0.06 | 0.699 | O 68% |
| 115 | 13.09 to 13.50 | 0.10 | 0.13 | 0.696 | F 53% |
| 116 | 13.13 to 13.61 | 0.10 | 0.15 | 0.691 | O 45% |
| 117 | 13.18 to 13.67 | 0.07 | 0.12 | 0.689 | O 52% |
| 118 | 13.26 to 13.70 | 0.12 | 0.14 | 0.686 | F 51% |
| 119 | 13.50 to 13.87 | 0.28 | 0.08 | 0.680 | F 77% |
| 120 | 13.60 to 14.10 | 0.30 | 0.08 | 0.674 | F 81% |
| 121 | 13.80 to 14.30 | 0.29 | 0.08 | 0.666 | F 81% |
| 122 | 13.92 to 14.37 | 0.34 | 0.10 | 0.662 | F 80% |
| 123 | 14.22 to 14.51 | 0.33 | 0.08 | 0.656 | F 79% |
| 124 | 14.29 to 14.63 | 0.34 | 0.10 | 0.652 | F 76% |
| 125 | 14.46 to 14.72 | 0.17 | 0.06 | 0.646 | F 75% |
| 126 | 14.61 to 14.87 | 0.19 | 0.04 | 0.641 | F 68% |
| 127 | 14.77 to 14.95 | 0.16 | 0.04 | 0.637 | F 53% |
| 128 | 14.83 to 15.04 | 0.10 | 0.06 | 0.635 | F 46% |
| 129 | 14.91 to 15.12 | 0.12 | 0.10 | 0.632 | F 47% |
| 130 | 14.98 to 15.21 | 0.18 | 0.08 | 0.629 | F 59% |
| 131 | 15.05 to 15.31 | 0.12 | 0.05 | 0.624 | F 58% |
| 132 | 15.15 to 15.39 | 0.10 | 0.05 | 0.621 | F 56% |
| 133 | 15.31 to 15.44 | 0.13 | 0.07 | 0.619 | F 53% |
| 134 | 15.34 to 15.48 | 0.16 | 0.08 | 0.617 | F 53% |
| 135 | 15.38 to 15.53 | 0.15 | 0.07 | 0.615 | F 70% |
| 136 | 15.44 to 15.62 | 0.11 | 0.06 | 0.613 | F 77% |
| 137 | 15.54 to 15.77 | 0.17 | 0.07 | 0.608 | F 79% |
| 138 | 15.68 to 15.85 | 0.20 | 0.04 | 0.604 | F 81% |
| 139 | 15.75 to 15.90 | 0.19 | 0.04 | 0.602 | F 82% |
| 140 | 15.79 to 15.96 | 0.16 | 0.05 | 0.599 | F 83% |
| 141 | 17.54 to 17.97 | 0.01 | 0.05 | 0.533 | F 85% |
| 142 | 17.61 to 18.07 | 0.04 | 0.04 | 0.527 | F 85% |
| 143 | 17.99 to 18.56 | −0.01 | 0.04 | 0.514 | F 88% |
| 144 | 18.21 to 18.60 | 0.02 | 0.03 | 0.507 | F 87% |
| 145 | 18.35 to 18.86 | −0.02 | 0.02 | 0.502 | F 86% |
| 146 | 18.40 to 18.89 | −0.01 | 0.03 | 0.498 | F 85% |
| 147 | 19.01 to 19.22 | 0.25 | 0.02 | 0.484 | O 81% |
| 148 | 19.02 to 19.23 | 0.24 | 0.03 | 0.484 | O 78% |
| 149 | 19.29 to 19.72 | 0.23 | 0.01 | 0.470 | O 86% |
| 150 | 19.30 to 19.72 | 0.23 | 0.01 | 0.470 | O 86% |

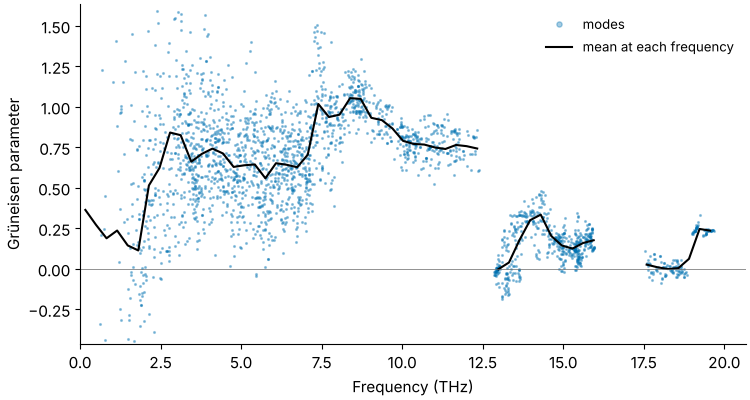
The volume Grüneisen parameters of 2,500 modes of S6 picked at random from the mesh, of which 25 lie outside the plot. A positive one softens as the crystal swells. Modes with a negative one hold 6.0% of the heat capacity at 300 K.

#### Expansion to first order

Warming at a fixed cell builds up a thermal pressure, positive in compression, whose slope with temperature is Σ c·γᵢ/V over the modes, where c is a mode's heat capacity. Letting the cell yield turns that into α = S·Σ c·γ/V. At 300 K, Cv = 2.5056 k per atom and V = 14.016 Å³ per atom, so Cv/V = 2.4682 MPa/K.

| Direction | γ, weighted by heat capacity | Thermal pressure's slope (MPa/K) | α (10⁻⁶/K) |
| --- | --- | --- | --- |
| xx | 0.635 | 1.568 | 6.63 |
| yy | 0.670 | 1.652 | 17.65 |
| zz | 0.475 | 1.172 | 25.54 |
| yz | 0.040 | 0.099 | 8.78 |
| xz | 0.017 | 0.042 | 7.97 |
| xy | −0.005 | −0.013 | −2.32 |

The first three add up to a volume coefficient of 49.8×10⁻⁶/K, and the shears are engineering strains. The tensor's principal values are 5.5, 16.4, 28.0×10⁻⁶/K. Zero-point motion alone swells the static cell by 0.91% in volume. The heat capacity at constant pressure adds T·V·α·C·α, which is 0.0215 k per atom at 300 K.

| T (K) | γ = αBV/Cv | α along a (10⁻⁶/K) | along b | along c | α volume | Volume over the static one (%) | Cp (J/(K mol of atoms)) |
| --- | --- | --- | --- | --- | --- | --- | --- |
| 30 | 0.443 | −0.01 | 1.68 | 0.79 | 2.96 | 0.908 | 1.542 |
| 40 | 0.516 | 0.16 | 3.05 | 2.23 | 6.27 | 0.913 | 2.802 |
| 50 | 0.553 | 0.45 | 4.47 | 3.97 | 10.00 | 0.921 | 4.173 |
| 75 | 0.594 | 1.48 | 7.66 | 8.56 | 19.34 | 0.958 | 7.505 |
| 100 | 0.608 | 2.56 | 10.08 | 12.67 | 27.26 | 1.017 | 10.356 |
| 125 | 0.606 | 3.49 | 11.82 | 15.94 | 33.40 | 1.093 | 12.726 |
| 150 | 0.598 | 4.26 | 13.07 | 18.44 | 38.02 | 1.182 | 14.692 |
| 200 | 0.579 | 5.40 | 14.62 | 21.74 | 44.08 | 1.389 | 17.648 |
| 250 | 0.563 | 6.15 | 15.47 | 23.67 | 47.63 | 1.619 | 19.645 |
| 300 | 0.551 | 6.65 | 15.98 | 24.86 | 49.82 | 1.863 | 21.012 |
| 350 | 0.543 | 6.99 | 16.30 | 25.64 | 51.24 | 2.116 | 21.972 |
| 400 | 0.537 | 7.23 | 16.51 | 26.17 | 52.22 | 2.375 | 22.667 |
| 450 | 0.533 | 7.41 | 16.66 | 26.54 | 52.91 | 2.638 | 23.185 |
| 500 | 0.530 | 7.55 | 16.77 | 26.82 | 53.42 | 2.904 | 23.583 |
| 600 | 0.525 | 7.73 | 16.91 | 27.19 | 54.09 | 3.441 | 24.151 |
| 700 | 0.523 | 7.84 | 17.00 | 27.41 | 54.51 | 3.985 | 24.535 |
| 800 | 0.521 | 7.92 | 17.06 | 27.56 | 54.79 | 4.531 | 24.817 |
| 900 | 0.519 | 7.97 | 17.10 | 27.66 | 54.98 | 5.080 | 25.036 |
| 1000 | 0.519 | 8.01 | 17.13 | 27.74 | 55.11 | 5.631 | 25.216 |

Under 30 K the mesh is too coarse for the few modes that count.

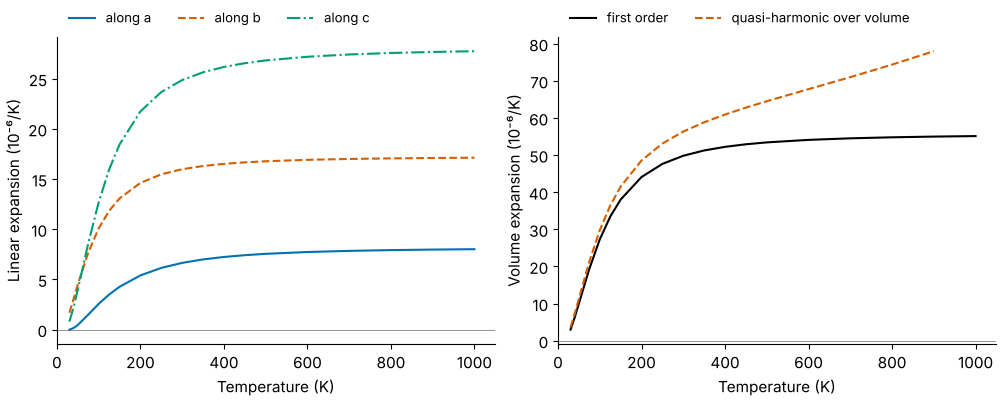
The coefficients of thermal expansion of S6, along the conventional cell's axes to first order (left) and of its volume (right). The quasi-harmonic curve ends where its least free energy leaves the volumes in the fit, or at 1,000 K.

#### The quasi-harmonic approximation over volume

At each of these volumes the cell's shape and the atoms were relaxed in the static potential, and the phonons were calculated again. Energies are in meV per atom, the static one being measured from the static minimum.

| Change (%) | Volume (Å³/atom) | Static energy | Static pressure (GPa) | Lowest mode (THz) | Mean (THz) | Phonons' free energy at 0 K | 300 K | 600 K | 900 K | In the fit |
| --- | --- | --- | --- | --- | --- | --- | --- | --- | --- | --- |
| −3.5 | 13.525 | 1.56 | 1.060 | 0.29 | 8.640 | 53.60 | 18.19 | −82.86 | −221.99 | yes |
| −2.0 | 13.735 | 0.49 | 0.577 | 0.29 | 8.585 | 53.25 | 17.50 | −84.12 | −223.86 | yes |
| −1.0 | 13.876 | 0.12 | 0.280 | 0.28 | 8.549 | 53.03 | 17.04 | −84.97 | −225.10 | yes |
| 0.0 | 14.016 | 0.00 | 0.000 | 0.29 | 8.514 | 52.81 | 16.59 | −85.79 | −226.32 | yes |
| 1.0 | 14.156 | 0.12 | −0.265 | 0.28 | 8.479 | 52.60 | 16.15 | −86.61 | −227.54 | yes |
| 2.0 | 14.296 | 0.46 | −0.516 | 0.28 | 8.444 | 52.39 | 15.70 | −87.44 | −228.76 | yes |
| 3.5 | 14.506 | 1.37 | −0.872 | 0.27 | 8.393 | 52.07 | 15.02 | −88.70 | −230.62 | yes |
| 5.0 | 14.717 | 2.74 | −1.208 | 0.27 | 8.342 | 51.75 | 14.33 | −90.00 | −232.54 | yes |
| 7.0 | 14.997 | 5.24 | −1.647 | 0.27 | 8.271 | 51.31 | 13.36 | −91.79 | −235.18 | yes |
| 9.5 | 15.347 | 9.56 | −2.641 | 0.28 | 8.147 | 50.54 | 12.22 | −93.74 | −238.02 | no |

Modes that are imaginary or under 0.1 THz are left out of the sums, and take their entropy with them. So the fit uses the longest run of volumes round the static one in which a real lowest mode keeps a third of its frequency, the share that is left out changes by under 0.05%, the cell relaxed, and the results lie on smooth curves.

The static energy is fitted by a third-order Birch–Murnaghan curve, which gives the calculated pressures within 0.03 GPa, and the phonons' free energy by a parabola, which misses it at 300 K by at most 0.017 meV per atom. Their sum F is least at the equilibrium volume. There B = V·∂²F/∂V², α = (∂s/∂V)/B with s the entropy, and Cp = Cv + T·V·B·α².

| T (K) | Volume (Å³/atom) | B (GPa) | α volume (10⁻⁶/K) | The same to first order | Cp (J/(K mol of atoms)) |
| --- | --- | --- | --- | --- | --- |
| 0 | 14.1484 | 26.5 | 0.0 | 0.0 | 0.000 |
| 50 | 14.1506 | 26.5 | 11.3 | 10.0 | 4.216 |
| 75 | 14.1565 | 26.4 | 21.3 | 19.3 | 7.567 |
| 100 | 14.1657 | 26.3 | 29.7 | 27.3 | 10.426 |
| 125 | 14.1775 | 26.1 | 36.4 | 33.4 | 12.799 |
| 150 | 14.1915 | 26.0 | 41.5 | 38.0 | 14.764 |
| 200 | 14.2235 | 25.7 | 48.5 | 44.1 | 17.718 |
| 250 | 14.2599 | 25.4 | 53.1 | 47.6 | 19.716 |
| 300 | 14.2989 | 25.0 | 56.3 | 49.8 | 21.086 |
| 350 | 14.3401 | 24.7 | 58.8 | 51.2 | 22.053 |
| 400 | 14.3832 | 24.3 | 60.9 | 52.2 | 22.757 |
| 450 | 14.4277 | 24.0 | 62.8 | 52.9 | 23.288 |
| 500 | 14.4737 | 23.6 | 64.5 | 53.4 | 23.702 |
| 600 | 14.5697 | 22.9 | 67.8 | 54.1 | 24.311 |
| 700 | 14.6712 | 22.1 | 71.0 | 54.5 | 24.751 |
| 800 | 14.7783 | 21.3 | 74.4 | 54.8 | 25.104 |
| 900 | 14.8913 | 20.5 | 78.0 | 55.0 | 25.413 |

By 1000 K the least free energy has left the volumes in the fit, and no value is given.

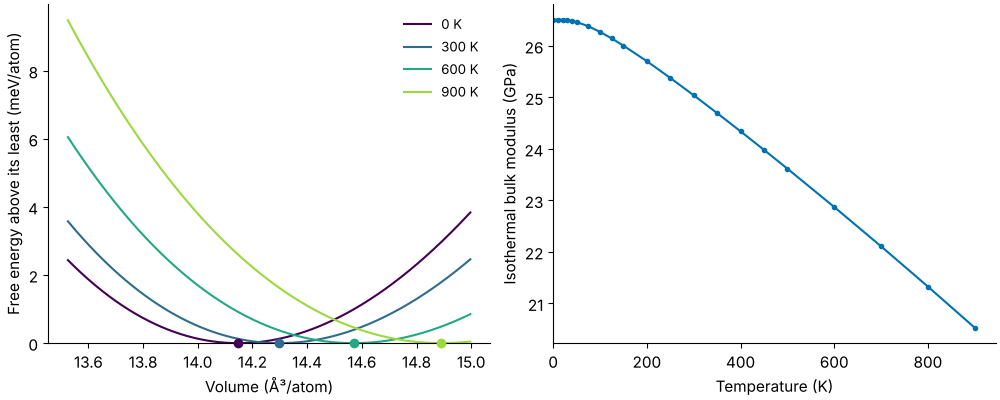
The fitted quasi-harmonic free energy of S6 against volume, each curve measured from its own lowest value, with a dot on each minimum that lies inside the range (left). The bulk modulus is the curvature at the minimum (right).

#### Error bars

The first-order calculation was repeated with a supercell of 1400 atoms, a mesh of 10×10×2 and strains of ±1.0%. Its lowest mode is 0.31 THz. At 300 K the two runs give the following.

| Run | α along a (10⁻⁶/K) | along b | along c | α volume | γ = αBV/Cv | Static B (GPa) | Cp (J/(K mol of atoms)) | Entropy (J/(K mol of atoms)) |
| --- | --- | --- | --- | --- | --- | --- | --- | --- |
| Main | 6.65 | 15.98 | 24.86 | 49.82 | 0.55 | 27.30 | 21.01 | 24.39 |
| Repeated | 6.73 | 16.13 | 24.72 | 49.88 | 0.55 | 27.30 | 21.01 | 24.39 |

The fit over volume was repeated without an outer volume.

| Fit | B (GPa) | α volume (10⁻⁶/K) |
| --- | --- | --- |
| All volumes | 25.04 | 56.33 |
| Without the smallest | 24.75 | 56.75 |
| Without the largest | 25.08 | 55.76 |

| Value | Source | Arithmetic | Change |
| --- | --- | --- | --- |
| Volume expansion, first order (10⁻⁶/K) | supercell, mesh and strain | 49.88 − 49.82 | 0.06 |
| Volume expansion, first order (10⁻⁶/K) | the two theories | 56.33 − 49.82 | 6.51 |
| Volume expansion, quasi-harmonic over volume (10⁻⁶/K) | the two theories | 49.82 − 56.33 | −6.51 |
| Volume expansion, quasi-harmonic over volume (10⁻⁶/K) | the fit's range | 55.76 − 56.33 | −0.57 |
| Grüneisen parameter, αBV/Cv | supercell, mesh and strain | 0.55 − 0.55 | 0.00 |
| Grüneisen parameter, αBV/Cv | the two theories | 6.51 × 0.0111, which is BV/Cv in 10⁶ K | 0.07 |
| Cp (J/(K mol of atoms)) | supercell, mesh and strain | 21.01 − 21.01 | 0.00 |
| Cp (J/(K mol of atoms)) | the expansion's bar | 2 × 6.51/49.82 × 0.18, which is Cp − Cv | 0.05 |
| Vibrational entropy (J/(K mol of atoms)) | supercell, mesh and strain | 24.39 − 24.39 | 0.00 |
| Static bulk modulus (GPa) | supercell, mesh and strain | 27.30 − 27.30 | 0.00 |
| Bulk modulus, quasi-harmonic over volume (GPa) | the fit's range | 24.75 − 25.04 | −0.29 |

A value's bar is the root of the sum of the squares of its changes, and at least one in the last place that is printed.

### The polymorph's values

| At 300 K | Value | Error bar | The bar covers |
| --- | --- | --- | --- |
| Volume expansion, first order (10⁻⁶/K) | 49.8 | ±6.5 | supercell, mesh and strain; the two theories |
| Volume expansion, quasi-harmonic over volume (10⁻⁶/K) | 56.3 | ±6.5 | the two theories; the fit's range |
| Grüneisen parameter, αBV/Cv | 0.55 | ±0.07 | supercell, mesh and strain; the two theories |
| Cp (J/(K mol of atoms)) | 21.01 | ±0.05 | supercell, mesh and strain; the expansion's bar |
| Vibrational entropy (J/(K mol of atoms)) | 24.39 | ±0.01 | supercell, mesh and strain |
| Static bulk modulus (GPa) | 27.3 | ±0.1 | supercell, mesh and strain |
| Bulk modulus, quasi-harmonic over volume (GPa) | 25.0 | ±0.3 | the fit's range |
| Cp (J/(g K)) | 0.524 | ±0.001 | supercell, mesh and strain; the expansion's bar |
| Debye temperature of the hot limit, from the mean square frequency (K) | 611 | not calculated | nothing |

The linear expansion of S6 at 300 K, to first order and in 10⁻⁶/K, is:

| Run | Along a | Along b | Along c | Least principal value | Middle | Greatest |
| --- | --- | --- | --- | --- | --- | --- |
| Main | 6.6 | 16.0 | 24.9 | 5.5 | 16.4 | 28.0 |
| Repeated with other settings | 6.7 | 16.1 | 24.7 | 5.6 | 16.5 | 27.8 |

As a test, six supercells were drawn from the harmonic phonons' own distribution of displacements, with zero-point motion. This is the rms force that the harmonic constants miss in them, as a share of the whole, at the first of 100, 300 and 600 K where it passes 40%. The test's supercell is smaller than the phonons', and has harmonic constants of its own. A large share need not shift an element's mean frequency much.

| T (K) | All atoms of S6 | O | F | Fe | Pd |
| --- | --- | --- | --- | --- | --- |
| 600 | 36% | 31% | 37% | 41% | 28% |

No bar covers anharmonicity beyond the quasi-harmonic level or the functional's error. The potential has no spins, so magnetic order, its heat capacity and its coupling to the lattice are left out. For Fe in S6 41% of the rms force isn't harmonic at 600 K, so that element's motion is rough from there. No separate long-range electric term is added to the phonons, so the splitting of longitudinal from transverse optical modes is missing at Γ and rough near it. Values above room temperature assume that the phase survives. The electrons' heat capacity is left out.

The route over volume fits a parabola to the phonons' free energy and entropy. On the same volumes, other polynomials give:

| T (K) | Fit | Volume expansion (10⁻⁶/K) | Bulk modulus (GPa) |
| --- | --- | --- | --- |
| 900 | Parabola, as above | 78.0 | 20.5 |
| 900 | Cubic | 101.5 | 16.5 |
| 900 | Quartic | 96.8 | 17.2 |

So these quasi-harmonic values hang on the fit's order, which no bar covers. The higher orders also follow the noise more, so they don't replace the parabola's.

## Thermal conductivity of the lattice of polymorph S6

The phonons here are calculated in the learned interatomic potential that was used for the structure search.

Phonons carry heat in two ways. Each mode travels as a particle until it is scattered, which gives κ = Σ c·v·v·τ/V from its heat capacity c, group velocity v and lifetime τ. Where branches lie closer together than their widths, heat also passes between them like a wave. That second part, the coherence, comes from the terms of the Green–Kubo formula that join two different branches at one wave vector, each weighted by a Lorentzian of their difference in frequency with the sum of their widths. It is negligible in simple crystals, but its share grows with temperature, and it can dominate in large or soft cells. Both need the modes' widths, and so the cubic part of the energy.

### Polymorph S6

The structure (50 atoms in the primitive cell) is at rest in the potential, and its harmonic constants come from a supercell of 2900 atoms.

#### How anharmonic it is

Six supercells were drawn at each temperature from the harmonic phonons' own distribution of displacements, with zero-point motion and without modes under 0.3 THz. The measure is the rms of the force that the harmonic constants miss, over the rms of the whole force. The test's supercell is smaller than the phonons', and has harmonic constants of its own. Perturbation theory is taken here to be rough where that passes 0.4.

| T (K) | All atoms | O | F | Fe | Pd |
| --- | --- | --- | --- | --- | --- |
| 100 | 0.216 | 0.217 | 0.206 | 0.239 | 0.195 |
| 300 | 0.260 | 0.235 | 0.261 | 0.290 | 0.213 |
| 600 | 0.363 | 0.310 | 0.375 | 0.405 | 0.279 |

#### Third-order force constants

Each atom of the primitive cell was moved by ±0.03 Å along each axis, together with each atom within 5.38 Å of it, in a supercell of 350 atoms. That took 83,448 supercells. From the force F on a third atom, Φ = −[F(+,+) − F(+,−) − F(−,+) + F(−,−)]/(4h²), where h is the step. The constants were kept for the 50,708 ordered sets of three atoms, the first in the primitive cell, that all lie within that range of one another. They should not depend on the order of the three, and averaging over the orders changed them by 0.41%. They should also sum to zero over any one atom, since moving the whole crystal costs nothing. The cut-off breaks that rule slightly, and restoring it changed them by 1.84%.

#### Widths

A mode decays into two others, or merges with one, at a rate given by the golden rule, and its width is that rate over 2π. The sum runs over a mesh of 126 wave vectors, of which 64 are distinct, with tetrahedra for the conservation of energy. Natural isotopes add a width that doesn't depend on temperature. Widths here are full widths in THz, and a lifetime is τ = 1/(2π × width). These are the optical modes at Γ. The rule fails for a mode that is wider than its frequency, and overstates the isotopes' width in a flat branch. No separate long-range electric term is added to the phonons, so the splitting of longitudinal from transverse optical modes is missing at Γ and rough near it.

| Mode | THz | Width at 100 K | 300 K | 600 K | From isotopes | Lifetime at 300 K (ps) |
| --- | --- | --- | --- | --- | --- | --- |
| 4 | 0.77 | 0.0029 | 0.0118 | 0.0246 | 0.0000 | 13.5 |
| 5 | 0.80 | 0.0021 | 0.0089 | 0.0187 | 0.0000 | 18.0 |
| 6 | 0.85 | 0.0038 | 0.0151 | 0.0313 | 0.0000 | 10.5 |
| 7 | 0.91 | 0.0025 | 0.0102 | 0.0214 | 0.0000 | 15.6 |
| 8 | 0.93 | 0.0026 | 0.0115 | 0.0244 | 0.0000 | 13.9 |
| 9 | 1.24 | 0.0039 | 0.0164 | 0.0344 | 0.0000 | 9.69 |
| 10 | 1.71 | 0.0052 | 0.0249 | 0.0533 | 0.0000 | 6.38 |
| 11 | 1.83 | 0.0044 | 0.0215 | 0.0466 | 0.0001 | 7.37 |
| 12 | 2.02 | 0.0124 | 0.0523 | 0.1094 | 0.0000 | 3.04 |
| 13 | 2.04 | 0.0087 | 0.0393 | 0.0831 | 0.0000 | 4.04 |
| 14 | 2.13 | 0.0159 | 0.0665 | 0.1387 | 0.0000 | 2.39 |
| 15 | 2.18 | 0.0130 | 0.0560 | 0.1174 | 0.0000 | 2.84 |
| 16 | 2.55 | 0.0240 | 0.1003 | 0.2098 | 0.0000 | 1.59 |
| 17 | 2.67 | 0.0191 | 0.0816 | 0.1709 | 0.0001 | 1.95 |
| 18 | 2.76 | 0.0261 | 0.1084 | 0.2274 | 0.0001 | 1.47 |
| 19 | 2.93 | 0.0189 | 0.0823 | 0.1732 | 0.0001 | 1.93 |
| 20 | 2.94 | 0.0267 | 0.1130 | 0.2383 | 0.0000 | 1.41 |
| 21 | 3.03 | 0.0242 | 0.1065 | 0.2272 | 0.0000 | 1.49 |
| 22 | 3.10 | 0.0216 | 0.0948 | 0.1999 | 0.0001 | 1.68 |
| 23 | 3.11 | 0.0282 | 0.1225 | 0.2601 | 0.0000 | 1.30 |
| 24 | 3.27 | 0.0185 | 0.0823 | 0.1745 | 0.0005 | 1.92 |
| 25 | 3.41 | 0.0191 | 0.0756 | 0.1589 | 0.0005 | 2.09 |
| 26 | 3.47 | 0.0198 | 0.0809 | 0.1700 | 0.0015 | 1.93 |
| 27 | 3.47 | 0.0101 | 0.0413 | 0.0864 | 0.0033 | 3.57 |
| 28 | 3.52 | 0.0095 | 0.0391 | 0.0816 | 0.0052 | 3.60 |
| 29 | 3.59 | 0.0131 | 0.0496 | 0.1029 | 0.0048 | 2.93 |
| 30 | 3.63 | 0.0138 | 0.0558 | 0.1173 | 0.0026 | 2.72 |
| 31 | 3.65 | 0.0157 | 0.0653 | 0.1377 | 0.0017 | 2.37 |
| 32 | 3.74 | 0.0236 | 0.0951 | 0.1991 | 0.0003 | 1.67 |
| 33 | 3.80 | 0.0114 | 0.0492 | 0.1052 | 0.0011 | 3.16 |
| 34 | 3.88 | 0.0200 | 0.0738 | 0.1522 | 0.0012 | 2.12 |
| 35 | 3.93 | 0.0149 | 0.0554 | 0.1144 | 0.0013 | 2.80 |
| 36 | 4.00 | 0.0265 | 0.0954 | 0.1975 | 0.0011 | 1.65 |
| 37 | 4.16 | 0.0198 | 0.0818 | 0.1727 | 0.0006 | 1.93 |
| 38 | 4.26 | 0.0191 | 0.0776 | 0.1628 | 0.0010 | 2.02 |
| 39 | 4.32 | 0.0167 | 0.0670 | 0.1409 | 0.0010 | 2.34 |
| 40 | 4.38 | 0.0166 | 0.0664 | 0.1392 | 0.0005 | 2.38 |
| 41 | 4.58 | 0.0310 | 0.1205 | 0.2521 | 0.0003 | 1.32 |
| 42 | 4.68 | 0.0282 | 0.1109 | 0.2328 | 0.0003 | 1.43 |
| 43 | 4.95 | 0.0227 | 0.0861 | 0.1791 | 0.0014 | 1.82 |
| 44 | 5.01 | 0.0284 | 0.1088 | 0.2270 | 0.0003 | 1.46 |
| 45 | 5.06 | 0.0232 | 0.0834 | 0.1730 | 0.0019 | 1.87 |
| 46 | 5.16 | 0.0290 | 0.1132 | 0.2362 | 0.0004 | 1.40 |
| 47 | 5.22 | 0.0339 | 0.1302 | 0.2712 | 0.0001 | 1.22 |
| 48 | 5.22 | 0.0514 | 0.1746 | 0.3603 | 0.0003 | 0.910 |
| 49 | 5.30 | 0.0265 | 0.1032 | 0.2154 | 0.0002 | 1.54 |
| 50 | 5.30 | 0.1019 | 0.3095 | 0.6256 | 0.0001 | 0.514 |
| 51 | 5.36 | 0.0776 | 0.2446 | 0.4971 | 0.0004 | 0.649 |
| 52 | 5.51 | 0.0296 | 0.1034 | 0.2143 | 0.0005 | 1.53 |
| 53 | 5.69 | 0.0541 | 0.1880 | 0.3918 | 0.0002 | 0.846 |
| 54 | 5.70 | 0.0271 | 0.0984 | 0.2041 | 0.0002 | 1.62 |
| 55 | 5.80 | 0.0303 | 0.1117 | 0.2331 | 0.0002 | 1.42 |
| 56 | 5.90 | 0.0311 | 0.1296 | 0.2810 | 0.0003 | 1.23 |
| 57 | 5.93 | 0.0581 | 0.1946 | 0.4010 | 0.0002 | 0.817 |
| 58 | 6.04 | 0.0308 | 0.1244 | 0.2648 | 0.0003 | 1.28 |
| 59 | 6.11 | 0.0479 | 0.1661 | 0.3447 | 0.0003 | 0.956 |
| 60 | 6.20 | 0.0309 | 0.1342 | 0.2890 | 0.0004 | 1.18 |
| 61 | 6.27 | 0.0453 | 0.1503 | 0.3091 | 0.0004 | 1.06 |
| 62 | 6.27 | 0.0336 | 0.1458 | 0.3157 | 0.0004 | 1.09 |
| 63 | 6.35 | 0.0318 | 0.1357 | 0.2919 | 0.0004 | 1.17 |
| 64 | 6.37 | 0.0480 | 0.1656 | 0.3423 | 0.0006 | 0.958 |
| 65 | 6.44 | 0.0388 | 0.1360 | 0.2820 | 0.0007 | 1.16 |
| 66 | 6.46 | 0.0321 | 0.1271 | 0.2707 | 0.0006 | 1.25 |
| 67 | 6.66 | 0.0428 | 0.1723 | 0.3672 | 0.0004 | 0.921 |
| 68 | 6.83 | 0.0433 | 0.1747 | 0.3732 | 0.0004 | 0.909 |
| 69 | 6.85 | 0.0538 | 0.1999 | 0.4199 | 0.0002 | 0.795 |
| 70 | 6.89 | 0.0381 | 0.1442 | 0.3038 | 0.0003 | 1.10 |
| 71 | 6.96 | 0.0371 | 0.1500 | 0.3198 | 0.0002 | 1.06 |
| 72 | 7.05 | 0.0500 | 0.1866 | 0.3934 | 0.0003 | 0.852 |
| 73 | 7.21 | 0.0486 | 0.1614 | 0.3327 | 0.0002 | 0.985 |
| 74 | 7.27 | 0.0475 | 0.1585 | 0.3276 | 0.0004 | 1.00 |
| 75 | 7.38 | 0.0571 | 0.1708 | 0.3457 | 0.0042 | 0.909 |
| 76 | 7.56 | 0.0522 | 0.1429 | 0.2850 | 0.0026 | 1.09 |
| 77 | 7.63 | 0.0580 | 0.1781 | 0.3623 | 0.0021 | 0.883 |
| 78 | 7.69 | 0.0550 | 0.1611 | 0.3254 | 0.0016 | 0.978 |
| 79 | 7.80 | 0.0524 | 0.1422 | 0.2833 | 0.0032 | 1.09 |
| 80 | 7.83 | 0.0508 | 0.1509 | 0.3054 | 0.0008 | 1.05 |
| 81 | 7.89 | 0.0427 | 0.1377 | 0.2824 | 0.0000 | 1.16 |
| 82 | 7.93 | 0.0528 | 0.1646 | 0.3362 | 0.0003 | 0.965 |
| 83 | 8.15 | 0.0859 | 0.2616 | 0.5358 | 0.0020 | 0.604 |
| 84 | 8.36 | 0.0867 | 0.2825 | 0.5830 | 0.0003 | 0.563 |
| 85 | 8.44 | 0.0904 | 0.2575 | 0.5201 | 0.0012 | 0.615 |
| 86 | 8.49 | 0.0900 | 0.3037 | 0.6330 | 0.0003 | 0.523 |
| 87 | 8.58 | 0.0617 | 0.1903 | 0.3905 | 0.0001 | 0.836 |
| 88 | 8.62 | 0.1002 | 0.3233 | 0.6706 | 0.0008 | 0.491 |
| 89 | 8.68 | 0.0629 | 0.1920 | 0.3926 | 0.0000 | 0.829 |
| 90 | 8.77 | 0.0969 | 0.3356 | 0.7062 | 0.0007 | 0.473 |
| 91 | 8.82 | 0.0808 | 0.2430 | 0.4962 | 0.0001 | 0.655 |
| 92 | 8.87 | 0.0785 | 0.2412 | 0.4944 | 0.0002 | 0.659 |
| 93 | 9.15 | 0.1078 | 0.3187 | 0.6485 | 0.0008 | 0.498 |
| 94 | 9.15 | 0.1156 | 0.3496 | 0.7168 | 0.0003 | 0.455 |
| 95 | 9.27 | 0.1318 | 0.3755 | 0.7590 | 0.0010 | 0.423 |
| 96 | 9.37 | 0.1224 | 0.3596 | 0.7346 | 0.0004 | 0.442 |
| 97 | 9.47 | 0.1218 | 0.3791 | 0.7841 | 0.0002 | 0.420 |
| 98 | 9.72 | 0.1255 | 0.3758 | 0.7711 | 0.0000 | 0.423 |
| 99 | 10.04 | 0.1010 | 0.2789 | 0.5620 | 0.0004 | 0.570 |
| 100 | 10.12 | 0.1044 | 0.2828 | 0.5674 | 0.0008 | 0.561 |
| 101 | 10.19 | 0.1431 | 0.4006 | 0.8125 | 0.0023 | 0.395 |
| 102 | 10.36 | 0.1193 | 0.3245 | 0.6532 | 0.0030 | 0.486 |
| 103 | 10.60 | 0.1483 | 0.3895 | 0.7771 | 0.0008 | 0.408 |
| 104 | 10.63 | 0.1393 | 0.3607 | 0.7164 | 0.0008 | 0.440 |
| 105 | 10.64 | 0.1243 | 0.3285 | 0.6560 | 0.0005 | 0.484 |
| 106 | 10.64 | 0.1502 | 0.3878 | 0.7705 | 0.0007 | 0.410 |
| 107 | 11.00 | 0.1244 | 0.3215 | 0.6394 | 0.0015 | 0.493 |
| 108 | 11.02 | 0.1244 | 0.3256 | 0.6487 | 0.0017 | 0.486 |
| 109 | 11.14 | 0.1452 | 0.3785 | 0.7540 | 0.0016 | 0.419 |
| 110 | 11.19 | 0.1431 | 0.3728 | 0.7430 | 0.0009 | 0.426 |
| 111 | 12.88 | 0.0825 | 0.2500 | 0.5144 | 0.0004 | 0.636 |
| 112 | 12.91 | 0.0479 | 0.1624 | 0.3412 | 0.0035 | 0.959 |
| 113 | 12.94 | 0.0967 | 0.2849 | 0.5839 | 0.0022 | 0.554 |
| 114 | 13.06 | 0.0875 | 0.2791 | 0.5820 | 0.0024 | 0.565 |
| 115 | 13.08 | 0.0974 | 0.2606 | 0.5233 | 0.0012 | 0.608 |
| 116 | 13.12 | 0.0529 | 0.1755 | 0.3682 | 0.0052 | 0.881 |
| 117 | 13.15 | 0.0801 | 0.2488 | 0.5156 | 0.0053 | 0.627 |
| 118 | 13.28 | 0.1268 | 0.3271 | 0.6518 | 0.0003 | 0.486 |
| 119 | 13.74 | 0.1531 | 0.3875 | 0.7709 | 0.0002 | 0.411 |
| 120 | 13.77 | 0.1409 | 0.3573 | 0.7110 | 0.0002 | 0.445 |
| 121 | 13.78 | 0.1507 | 0.3840 | 0.7652 | 0.0002 | 0.414 |
| 122 | 13.90 | 0.1465 | 0.3708 | 0.7379 | 0.0001 | 0.429 |
| 123 | 14.40 | 0.1485 | 0.3397 | 0.6615 | 0.0004 | 0.468 |
| 124 | 14.51 | 0.1702 | 0.4065 | 0.7992 | 0.0004 | 0.391 |
| 125 | 14.58 | 0.1480 | 0.3393 | 0.6616 | 0.0001 | 0.469 |
| 126 | 14.61 | 0.1567 | 0.3587 | 0.6991 | 0.0003 | 0.443 |
| 127 | 14.87 | 0.1128 | 0.2531 | 0.4907 | 0.0020 | 0.624 |
| 128 | 14.99 | 0.0921 | 0.2262 | 0.4465 | 0.0057 | 0.686 |
| 129 | 15.12 | 0.0780 | 0.1877 | 0.3692 | 0.0018 | 0.840 |
| 130 | 15.13 | 0.0672 | 0.1563 | 0.3047 | 0.0024 | 1.00 |
| 131 | 15.30 | 0.1242 | 0.2751 | 0.5319 | 0.0019 | 0.575 |
| 132 | 15.33 | 0.1038 | 0.2386 | 0.4646 | 0.0057 | 0.652 |
| 133 | 15.43 | 0.0913 | 0.2082 | 0.4050 | 0.0113 | 0.725 |
| 134 | 15.46 | 0.0826 | 0.1918 | 0.3747 | 0.0057 | 0.806 |
| 135 | 15.53 | 0.1354 | 0.3036 | 0.5896 | 0.0003 | 0.524 |
| 136 | 15.61 | 0.1825 | 0.3827 | 0.7324 | 0.0002 | 0.416 |
| 137 | 15.68 | 0.1265 | 0.2817 | 0.5459 | 0.0004 | 0.564 |
| 138 | 15.70 | 0.1667 | 0.3645 | 0.7030 | 0.0011 | 0.435 |
| 139 | 15.81 | 0.1753 | 0.3723 | 0.7124 | 0.0015 | 0.426 |
| 140 | 15.88 | 0.1585 | 0.3405 | 0.6525 | 0.0005 | 0.467 |
| 141 | 17.53 | 0.3049 | 0.5875 | 1.0943 | 0.0000 | 0.271 |
| 142 | 17.62 | 0.3294 | 0.6319 | 1.1746 | 0.0002 | 0.252 |
| 143 | 18.56 | 0.5632 | 0.9894 | 1.8030 | 0.0003 | 0.161 |
| 144 | 18.61 | 0.5184 | 0.9248 | 1.6895 | 0.0001 | 0.172 |
| 145 | 18.85 | 0.3237 | 0.5852 | 1.0709 | 0.0002 | 0.272 |
| 146 | 18.90 | 0.3652 | 0.6486 | 1.1823 | 0.0000 | 0.245 |
| 147 | 19.00 | 0.2453 | 0.4480 | 0.8217 | 0.0000 | 0.355 |
| 148 | 19.02 | 0.2897 | 0.5233 | 0.9574 | 0.0072 | 0.300 |
| 149 | 19.72 | 0.2242 | 0.3929 | 0.7131 | 0.0005 | 0.405 |
| 150 | 19.73 | 0.1966 | 0.3502 | 0.6378 | 0.0002 | 0.454 |

Over the whole mesh at 300 K, with the branches numbered by frequency and the means weighted by heat capacity:

| Branch | Mean THz | Heat capacity (kJ/(m³ K)) | Mean speed (km/s) | Mean width (THz) | Particle conductivity (mW/(m K)) |
| --- | --- | --- | --- | --- | --- |
| 1 | 1.42 | 19.5 | 1.279 | 0.0226 | 214.0 |
| 2 | 1.48 | 19.4 | 1.304 | 0.0226 | 231.6 |
| 3 | 1.59 | 19.4 | 1.246 | 0.0247 | 171.7 |
| 4 | 1.67 | 19.6 | 1.321 | 0.0258 | 146.2 |
| 5 | 1.84 | 19.6 | 1.376 | 0.0294 | 115.4 |
| 6 | 1.93 | 19.5 | 1.336 | 0.0326 | 99.4 |
| 7 | 2.04 | 19.5 | 1.447 | 0.0355 | 99.8 |
| 8 | 2.13 | 19.5 | 1.178 | 0.0383 | 64.1 |
| 9 | 2.25 | 19.5 | 1.243 | 0.0438 | 62.5 |
| 10 | 2.37 | 19.5 | 1.100 | 0.0455 | 42.7 |
| 11 | 2.48 | 19.4 | 1.033 | 0.0453 | 35.9 |
| 12 | 2.58 | 19.4 | 1.001 | 0.0468 | 30.9 |
| 13 | 2.69 | 19.4 | 0.842 | 0.0551 | 17.0 |
| 14 | 2.77 | 19.4 | 0.906 | 0.0591 | 19.1 |
| 15 | 2.85 | 19.4 | 0.809 | 0.0608 | 13.3 |
| 16 | 2.94 | 19.3 | 0.754 | 0.0621 | 11.7 |
| 17 | 3.03 | 19.3 | 0.682 | 0.0641 | 9.2 |
| 18 | 3.12 | 19.3 | 0.663 | 0.0640 | 8.6 |
| 19 | 3.19 | 19.3 | 0.567 | 0.0650 | 6.3 |
| 20 | 3.25 | 19.3 | 0.562 | 0.0645 | 6.3 |
| 21 | 3.31 | 19.2 | 0.607 | 0.0669 | 7.1 |
| 22 | 3.38 | 19.2 | 0.549 | 0.0657 | 5.5 |
| 23 | 3.43 | 19.2 | 0.460 | 0.0600 | 4.5 |
| 24 | 3.51 | 19.2 | 0.521 | 0.0614 | 6.1 |
| 25 | 3.55 | 19.2 | 0.429 | 0.0592 | 4.0 |
| 26 | 3.61 | 19.2 | 0.465 | 0.0598 | 4.8 |
| 27 | 3.66 | 19.1 | 0.506 | 0.0643 | 5.6 |
| 28 | 3.72 | 19.1 | 0.552 | 0.0669 | 5.4 |
| 29 | 3.79 | 19.1 | 0.493 | 0.0723 | 4.1 |
| 30 | 3.85 | 19.1 | 0.538 | 0.0754 | 4.6 |
| 31 | 3.92 | 19.1 | 0.622 | 0.0802 | 5.9 |
| 32 | 3.98 | 19.0 | 0.602 | 0.0806 | 5.5 |
| 33 | 4.05 | 19.0 | 0.532 | 0.0826 | 4.7 |
| 34 | 4.11 | 19.0 | 0.646 | 0.0833 | 6.3 |
| 35 | 4.18 | 19.0 | 0.589 | 0.0816 | 5.1 |
| 36 | 4.25 | 19.0 | 0.669 | 0.0826 | 6.6 |
| 37 | 4.33 | 18.9 | 0.657 | 0.0856 | 6.4 |
| 38 | 4.40 | 18.9 | 0.565 | 0.0867 | 5.1 |
| 39 | 4.48 | 18.9 | 0.529 | 0.0864 | 3.9 |
| 40 | 4.56 | 18.9 | 0.544 | 0.0875 | 4.2 |
| 41 | 4.66 | 18.8 | 0.580 | 0.0989 | 4.2 |
| 42 | 4.74 | 18.8 | 0.523 | 0.0971 | 3.5 |
| 43 | 4.84 | 18.7 | 0.517 | 0.0972 | 3.5 |
| 44 | 4.90 | 18.7 | 0.498 | 0.0980 | 3.5 |
| 45 | 4.98 | 18.7 | 0.535 | 0.1027 | 3.2 |
| 46 | 5.04 | 18.7 | 0.494 | 0.1138 | 2.9 |
| 47 | 5.11 | 18.6 | 0.504 | 0.1171 | 2.9 |
| 48 | 5.19 | 18.6 | 0.473 | 0.1137 | 2.5 |
| 49 | 5.26 | 18.6 | 0.444 | 0.1229 | 2.1 |
| 50 | 5.34 | 18.5 | 0.501 | 0.1324 | 2.4 |
| 51 | 5.41 | 18.5 | 0.514 | 0.1257 | 2.7 |
| 52 | 5.49 | 18.5 | 0.416 | 0.1252 | 1.7 |
| 53 | 5.56 | 18.5 | 0.462 | 0.1277 | 2.1 |
| 54 | 5.63 | 18.4 | 0.484 | 0.1238 | 2.2 |
| 55 | 5.70 | 18.4 | 0.399 | 0.1257 | 1.6 |
| 56 | 5.76 | 18.4 | 0.462 | 0.1279 | 2.2 |
| 57 | 5.84 | 18.3 | 0.461 | 0.1387 | 2.0 |
| 58 | 5.91 | 18.3 | 0.528 | 0.1350 | 2.5 |
| 59 | 6.00 | 18.3 | 0.552 | 0.1392 | 2.6 |
| 60 | 6.06 | 18.2 | 0.518 | 0.1439 | 2.1 |
| 61 | 6.12 | 18.2 | 0.468 | 0.1405 | 1.8 |
| 62 | 6.19 | 18.2 | 0.497 | 0.1485 | 1.9 |
| 63 | 6.24 | 18.1 | 0.448 | 0.1440 | 1.8 |
| 64 | 6.30 | 18.1 | 0.441 | 0.1430 | 1.6 |
| 65 | 6.38 | 18.1 | 0.451 | 0.1458 | 1.6 |
| 66 | 6.45 | 18.0 | 0.485 | 0.1522 | 1.7 |
| 67 | 6.51 | 18.0 | 0.472 | 0.1543 | 1.7 |
| 68 | 6.57 | 18.0 | 0.509 | 0.1490 | 2.1 |
| 69 | 6.63 | 18.0 | 0.490 | 0.1555 | 2.1 |
| 70 | 6.68 | 17.9 | 0.597 | 0.1528 | 2.7 |
| 71 | 6.75 | 17.9 | 0.688 | 0.1571 | 3.7 |
| 72 | 6.82 | 17.9 | 0.667 | 0.1580 | 3.2 |
| 73 | 6.89 | 17.8 | 0.680 | 0.1619 | 3.3 |
| 74 | 6.94 | 17.8 | 0.637 | 0.1627 | 2.9 |
| 75 | 7.03 | 17.7 | 0.720 | 0.1585 | 3.8 |
| 76 | 7.09 | 17.7 | 0.719 | 0.1541 | 3.7 |
| 77 | 7.17 | 17.7 | 0.717 | 0.1545 | 4.2 |
| 78 | 7.23 | 17.6 | 0.749 | 0.1497 | 4.3 |
| 79 | 7.32 | 17.6 | 0.813 | 0.1702 | 4.9 |
| 80 | 7.41 | 17.5 | 0.838 | 0.1733 | 4.4 |
| 81 | 7.50 | 17.5 | 0.742 | 0.1820 | 3.3 |
| 82 | 7.56 | 17.5 | 0.753 | 0.1927 | 3.1 |
| 83 | 7.68 | 17.4 | 0.800 | 0.2038 | 3.5 |
| 84 | 7.75 | 17.4 | 0.874 | 0.2122 | 4.1 |
| 85 | 7.86 | 17.3 | 0.741 | 0.2166 | 2.8 |
| 86 | 7.98 | 17.2 | 0.763 | 0.2245 | 3.0 |
| 87 | 8.14 | 17.1 | 0.752 | 0.2386 | 2.6 |
| 88 | 8.25 | 17.1 | 0.586 | 0.2425 | 1.6 |
| 89 | 8.47 | 16.9 | 0.554 | 0.2414 | 1.5 |
| 90 | 8.56 | 16.9 | 0.537 | 0.2717 | 1.2 |
| 91 | 8.66 | 16.8 | 0.473 | 0.2635 | 1.1 |
| 92 | 8.75 | 16.8 | 0.418 | 0.2835 | 0.7 |
| 93 | 8.91 | 16.7 | 0.628 | 0.3281 | 1.3 |
| 94 | 9.07 | 16.6 | 0.630 | 0.3233 | 1.4 |
| 95 | 9.25 | 16.5 | 0.650 | 0.3039 | 1.4 |
| 96 | 9.47 | 16.3 | 0.724 | 0.3105 | 1.8 |
| 97 | 9.93 | 16.0 | 0.657 | 0.3621 | 1.5 |
| 98 | 10.04 | 16.0 | 0.507 | 0.3431 | 0.9 |
| 99 | 10.23 | 15.8 | 0.432 | 0.3094 | 0.7 |
| 100 | 10.34 | 15.8 | 0.545 | 0.3361 | 0.9 |
| 101 | 10.46 | 15.7 | 0.562 | 0.3380 | 1.0 |
| 102 | 10.63 | 15.6 | 0.764 | 0.3576 | 1.7 |
| 103 | 10.90 | 15.4 | 0.591 | 0.3503 | 1.0 |
| 104 | 11.02 | 15.3 | 0.618 | 0.3531 | 1.0 |
| 105 | 11.26 | 15.1 | 0.805 | 0.3825 | 1.6 |
| 106 | 11.35 | 15.1 | 0.883 | 0.3886 | 1.8 |
| 107 | 11.56 | 14.9 | 1.010 | 0.3997 | 2.3 |
| 108 | 11.60 | 14.9 | 0.931 | 0.4038 | 2.1 |
| 109 | 11.93 | 14.7 | 1.256 | 0.4161 | 3.4 |
| 110 | 11.99 | 14.6 | 1.207 | 0.4029 | 3.3 |
| 111 | 12.93 | 14.0 | 0.171 | 0.2616 | 0.1 |
| 112 | 12.96 | 13.9 | 0.195 | 0.2407 | 0.1 |
| 113 | 13.15 | 13.8 | 0.324 | 0.2092 | 0.5 |
| 114 | 13.19 | 13.8 | 0.306 | 0.1717 | 0.5 |
| 115 | 13.26 | 13.7 | 0.409 | 0.2705 | 0.5 |
| 116 | 13.39 | 13.6 | 0.447 | 0.2478 | 0.8 |
| 117 | 13.47 | 13.6 | 0.497 | 0.2181 | 1.0 |
| 118 | 13.54 | 13.5 | 0.458 | 0.2653 | 0.8 |
| 119 | 13.72 | 13.4 | 0.411 | 0.3520 | 0.5 |
| 120 | 13.87 | 13.3 | 0.694 | 0.3775 | 1.0 |
| 121 | 14.08 | 13.1 | 0.445 | 0.3737 | 0.5 |
| 122 | 14.19 | 13.0 | 0.488 | 0.3713 | 0.5 |
| 123 | 14.34 | 12.9 | 0.392 | 0.3625 | 0.4 |
| 124 | 14.45 | 12.9 | 0.433 | 0.3540 | 0.4 |
| 125 | 14.63 | 12.7 | 0.439 | 0.2952 | 0.5 |
| 126 | 14.75 | 12.6 | 0.389 | 0.2612 | 0.5 |
| 127 | 14.86 | 12.6 | 0.394 | 0.2409 | 0.5 |
| 128 | 14.93 | 12.5 | 0.420 | 0.2465 | 0.6 |
| 129 | 15.01 | 12.4 | 0.357 | 0.2516 | 0.4 |
| 130 | 15.08 | 12.4 | 0.342 | 0.2866 | 0.3 |
| 131 | 15.21 | 12.3 | 0.434 | 0.2985 | 0.5 |
| 132 | 15.30 | 12.2 | 0.311 | 0.2990 | 0.3 |
| 133 | 15.37 | 12.2 | 0.177 | 0.2795 | 0.1 |
| 134 | 15.40 | 12.2 | 0.175 | 0.2548 | 0.1 |
| 135 | 15.45 | 12.1 | 0.199 | 0.3139 | 0.1 |
| 136 | 15.51 | 12.1 | 0.251 | 0.3388 | 0.2 |
| 137 | 15.66 | 12.0 | 0.364 | 0.3586 | 0.3 |
| 138 | 15.75 | 11.9 | 0.209 | 0.3640 | 0.1 |
| 139 | 15.82 | 11.9 | 0.185 | 0.3681 | 0.1 |
| 140 | 15.89 | 11.8 | 0.195 | 0.3564 | 0.1 |
| 141 | 17.72 | 10.5 | 0.445 | 0.6974 | 0.2 |
| 142 | 17.88 | 10.4 | 0.465 | 0.7248 | 0.2 |
| 143 | 18.25 | 10.1 | 0.616 | 0.6822 | 0.4 |
| 144 | 18.44 | 10.0 | 0.447 | 0.7288 | 0.2 |
| 145 | 18.59 | 9.9 | 0.535 | 0.7039 | 0.3 |
| 146 | 18.69 | 9.8 | 0.451 | 0.7141 | 0.2 |
| 147 | 19.10 | 9.5 | 0.170 | 0.4680 | 0.0 |
| 148 | 19.11 | 9.5 | 0.166 | 0.4879 | 0.0 |
| 149 | 19.50 | 9.3 | 0.373 | 0.4204 | 0.2 |
| 150 | 19.51 | 9.3 | 0.367 | 0.4235 | 0.2 |

The heat capacity comes to 2.47 MJ/(m³ K), and the last column to 1.69 W/(m K). The mean mode moves at 0.62 km/s and has a width of 0.19 THz, against a mean spacing between branches of 19.72/150 = 0.13 THz. Weighted by the particle conductivity, the median speed is 1.87 km/s, the median lifetime 7.4 ps and the median mean free path 14 nm.

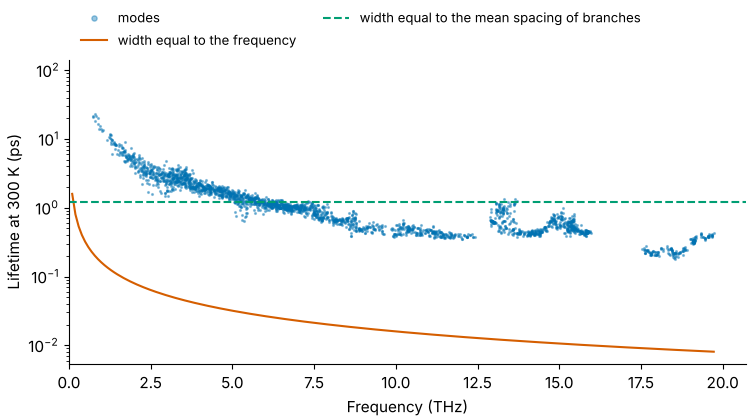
The lifetimes at 300 K of 2,500 modes of S6, picked at random from the mesh's distinct wave vectors. Modes below the dashed line overlap their neighbours, as do some above it where branches crowd. Below the solid line a mode would hardly oscillate, and none of those drawn lies there.

#### The conductivity

Conductivities are in W/(m K). x, y and z are the Cartesian axes in which the conventional cell's unit vectors are a = (1.000, −0.001, 0.002), b = (−0.491, 0.871, −0.001), c = (−0.023, −0.052, 0.998).

| T (K) | xx | yy | zz | yz | xz | xy | Mean as particles | Mean between branches | Mean in total | Width ÷ frequency, capped at 100%, mean by heat capacity |
| --- | --- | --- | --- | --- | --- | --- | --- | --- | --- | --- |
| 50 | 24.969 | 20.937 | 14.252 | −0.026 | −0.550 | 0.079 | 20.009 | 0.044 | 20.053 | 0.2% |
| 100 | 8.273 | 7.007 | 4.404 | 0.017 | −0.168 | 0.019 | 6.352 | 0.210 | 6.562 | 0.6% |
| 150 | 5.134 | 4.393 | 2.717 | 0.027 | −0.112 | 0.013 | 3.730 | 0.352 | 4.081 | 1.0% |
| 200 | 3.880 | 3.350 | 2.084 | 0.036 | −0.091 | 0.010 | 2.651 | 0.453 | 3.105 | 1.5% |
| 300 | 2.791 | 2.444 | 1.579 | 0.048 | −0.071 | 0.008 | 1.692 | 0.579 | 2.272 | 2.3% |
| 400 | 2.296 | 2.032 | 1.371 | 0.055 | −0.060 | 0.008 | 1.248 | 0.651 | 1.900 | 3.1% |
| 500 | 2.011 | 1.794 | 1.258 | 0.058 | −0.053 | 0.008 | 0.991 | 0.697 | 1.688 | 3.9% |
| 600 | 1.823 | 1.638 | 1.188 | 0.060 | −0.047 | 0.008 | 0.822 | 0.728 | 1.550 | 4.7% |
| 750 | 1.637 | 1.482 | 1.120 | 0.060 | −0.041 | 0.008 | 0.655 | 0.758 | 1.413 | 6.0% |
| 900 | 1.511 | 1.377 | 1.075 | 0.059 | −0.037 | 0.008 | 0.545 | 0.776 | 1.321 | 7.2% |

At 300 K the principal values are 1.57, 2.45 and 2.80, and the terms between branches give 25% of the mean. From 300 to 600 K the mean goes as T to the power −0.55, where particles with a classical heat capacity would give −1. The value at 50 K hangs on few modes, and is the least sure.

With the heat capacity C, the mean conductivity gives the diffusivity κ/C, which sets how fast a change of temperature spreads, and the effusivity √(κC), which sets how much heat a surface takes up.

| T (K) | κ (W/(m K)) | C (MJ/(m³ K)) | Diffusivity (mm²/s) | Effusivity (W √s/(m² K)) |
| --- | --- | --- | --- | --- |
| 100 | 6.56 | 1.22 | 5.36 | 2830 |
| 300 | 2.27 | 2.47 | 0.920 | 2370 |
| 600 | 1.55 | 2.81 | 0.551 | 2090 |

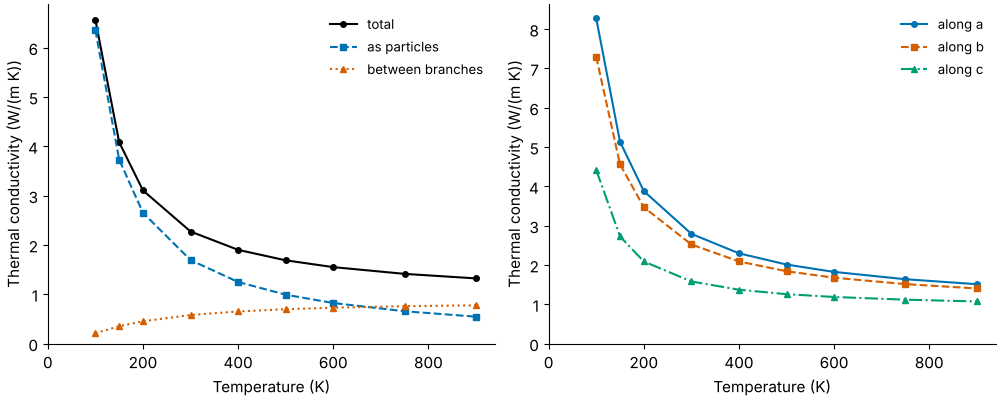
The lattice's thermal conductivity of S6, from the first run (on a mesh, with Lorentzian lines), as the mean over directions with its two parts (left), and in total along the conventional cell's axes (right).

#### Which phonons carry it

| Frequency (THz) | Particle conductivity at 300 K (mW/(m K)) |
| --- | --- |
| 0.00 to 0.99 | 480.8 |
| 0.99 to 1.97 | 628.0 |
| 1.97 to 2.96 | 263.3 |
| 2.96 to 3.95 | 89.8 |
| 3.95 to 4.93 | 62.4 |
| 4.93 to 5.92 | 33.2 |
| 5.92 to 6.91 | 34.2 |
| 6.91 to 7.89 | 42.6 |
| 7.89 to 8.88 | 15.1 |
| 8.88 to 9.86 | 6.2 |
| 9.86 to 10.85 | 6.7 |
| 10.85 to 11.84 | 11.6 |
| 11.84 to 12.82 | 4.2 |
| 12.82 to 13.81 | 5.2 |
| 13.81 to 14.80 | 3.5 |
| 14.80 to 15.78 | 3.5 |
| 15.78 to 16.77 | 0.2 |
| 16.77 to 17.76 | 0.2 |
| 17.76 to 18.74 | 1.2 |
| 18.74 to 19.73 | 0.5 |

| Mean free path up to (nm) | Share of the particle conductivity |
| --- | --- |
| 0.24 | 0.5% |
| 0.48 | 2.4% |
| 0.96 | 8.0% |
| 1.9 | 16.1% |
| 3.9 | 24.2% |
| 7.7 | 35.1% |
| 15 | 52.8% |
| 31 | 69.6% |
| 62 | 86.8% |
| 124 | 88.9% |
| 247 | 95.7% |

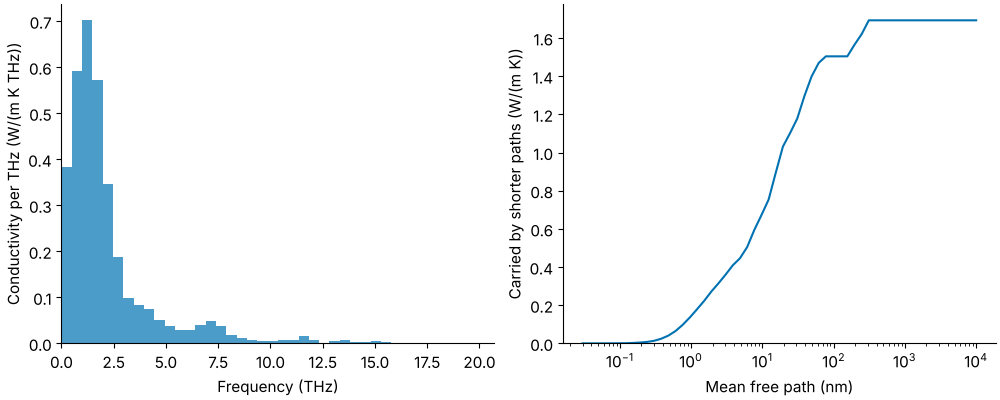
Which phonons of S6 carry the particle part of the conductivity at 300 K, by frequency (left) and accumulated over mean free path (right). Half of it comes from under 1.5 THz, and half from paths shorter than 14 nm.

Walls a distance L apart add a rate of about v/L to each mode. This is the mean conductivity with them, taking the terms between branches as unchanged, beside that of an isotopically pure crystal.

| T (K) | Large crystal | L = 10 nm | L = 30 nm | L = 100 nm | L = 1,000 nm | No isotopes |
| --- | --- | --- | --- | --- | --- | --- |
| 100 | 6.56 | 1.45 | 2.44 | 3.76 | 5.75 | 6.63 |
| 300 | 2.27 | 1.35 | 1.66 | 1.94 | 2.21 | 2.28 |
| 600 | 1.55 | 1.21 | 1.35 | 1.45 | 1.54 | 1.55 |

#### Convergence

At 300 K, as means over directions in W/(m K):

| Run | Wave vectors | Range of the constants (Å) | As particles | Between branches | Total |
| --- | --- | --- | --- | --- | --- |
| Main | 126 | 5.38 | 1.692 | 0.579 | 2.272 |
| Coarser mesh | 36 | 5.38 | 1.402 | 0.590 | 1.992 |
| Coarser mesh and shorter range | 36 | 4.41 | 1.295 | 0.597 | 1.892 |

The runs' differences give an error bar on the mean at 300 K. Where the finer mesh gives more, what a mesh misses is taken to go as its spacing.

| Source | Arithmetic | Change (W/(m K)) |
| --- | --- | --- |
| Mesh, carried on to an endless one | (2.272 − 1.992)/(∛(126/36) − 1) | 0.540 |
| Range of the constants | 1.892 − 1.992 | −0.100 |

The root of the sum of their squares is 0.549 W/(m K).

A finite mesh misses the longest sound waves, and relaxation times treat collisions that keep the crystal momentum as if they resisted the flow. Both tend to make the value too low, and leaving out four-phonon scattering and defects makes it too high.

### The polymorph's values

At 300 K the mean is 2.3 ± 0.5 W/(m K). That bar is the mean's alone, and covers the mesh and the range of the third-order constants, but those constants weren't tested against DFT for S6. It doesn't cover the harmonic supercell's size, four-phonon scattering, the shift of frequencies with temperature or defects, which may matter more.

At 300 K S6 conducts 2.79, 2.52 and 1.58 W/(m K) along its conventional axes a, b and c. Half of its particle part comes from mean free paths under 14 nm, and grains of 30 nm would bring the mean down to 1.66 W/(m K).

Along the cell's longest repeat S6 conducts 1.58 W/(m K) at 300 K on the main mesh, and 0.974 on the coarser one. The main mesh is fine along that line and coarse across it, which can overstate the sound waves that run that way. So that value and the anisotropy aren't converged. In S6 a coarser mesh changes the value at 300 K by −12%, so it isn't converged to better than that. This is the lattice's part alone. If it is a metal, as in the DFT that relaxed it, the electrons carry heat too and scatter the phonons, and both are left out. The potential has no spins, so magnetic order, its heat capacity and its coupling to the lattice are left out. For Fe in S6 41% of the rms force isn't harmonic at 600 K, so that element's motion is rough from there. No separate long-range electric term is added to the phonons, so the splitting of longitudinal from transverse optical modes is missing at Γ and rough near it. The values are for a perfect crystal, and assume that the phase survives at each temperature.

## Inelastic neutron scattering of polymorph S6

The phonons here are calculated in the learned interatomic potential that was used for the structure search.

A neutron that creates a phonon loses that phonon's energy, so the scattering at each momentum transfer Q maps the spectrum. For one mode of angular frequency ω and eigenvector e, the strength is |Σ b·exp(−Q·U·Q/2)·(Q·e)/√m|²·(n + 1)·ħ/(2ω). Σ runs over the primitive cell's N atoms, b is the natural element's coherent scattering length in pymatgen's table, U the atom's mean square displacement, m its mass and n the mode's occupation. The dynamical matrix is taken at Q with the atoms' positions in its phases, so e already holds the phase factor through which the atoms interfere. S(Q, E) is the sum of the strengths in an energy bin, averaged over the directions of Q, and divided by N and by the bin's width. Modes under 0.1 THz are left out.

### Polymorph S6

The phonons are the learned potential's, from a supercell of 2900 atoms. In each of 40 shells of Q, 0.25 1/Å thick, 100 vectors were drawn at random. The table gives S(Q, E) in thousandths of fm² per meV and atom, averaged over ranges of Q in 1/Å. Empty rows are skipped. Below the optical modes the scattering comes from few of the vectors, and is the least sure. Warming fills the low modes, but its thermal factor also weakens every one-phonon line, so the warm spectrum can lie under the cold one at high energies.

| Energy (meV) | 20 K, Q 0 to 2 | 20 K, Q 2 to 4 | 20 K, Q 4 to 6 | 20 K, Q 6 to 8 | 20 K, Q 8 to 10 | 300 K, Q 2 to 10 |
| --- | --- | --- | --- | --- | --- | --- |
| 0.0 to 2.1 | 0.3 | 7.7 | 3.5 | 29.7 | 38.6 | 136.8 |
| 2.1 to 4.2 | 1.3 | 10.8 | 25.6 | 55.1 | 96.5 | 220.2 |
| 4.2 to 6.4 | 2.5 | 16.3 | 42.5 | 93.2 | 137.7 | 238.9 |
| 6.4 to 8.5 | 4.0 | 37.2 | 95.1 | 195.9 | 247.2 | 365.8 |
| 8.5 to 10.6 | 3.5 | 40.6 | 97.6 | 189.8 | 250.6 | 294.3 |
| 10.6 to 12.7 | 3.0 | 40.9 | 98.5 | 187.3 | 249.1 | 242.3 |
| 12.7 to 14.8 | 3.3 | 43.5 | 103.0 | 202.3 | 261.1 | 224.2 |
| 14.8 to 17.0 | 3.2 | 36.2 | 91.6 | 174.5 | 232.1 | 174.6 |
| 17.0 to 19.1 | 2.7 | 29.7 | 73.6 | 132.4 | 183.0 | 123.7 |
| 19.1 to 21.2 | 2.6 | 28.4 | 65.7 | 126.7 | 166.9 | 106.8 |
| 21.2 to 23.3 | 2.7 | 26.5 | 65.3 | 118.4 | 166.0 | 97.3 |
| 23.3 to 25.4 | 2.9 | 27.2 | 64.4 | 119.3 | 160.8 | 91.6 |
| 25.4 to 27.6 | 3.4 | 27.5 | 67.5 | 123.1 | 173.2 | 91.0 |
| 27.6 to 29.7 | 3.4 | 21.9 | 53.8 | 99.3 | 139.3 | 69.8 |
| 29.7 to 31.8 | 2.6 | 14.1 | 33.7 | 62.2 | 91.9 | 43.4 |
| 31.8 to 33.9 | 2.0 | 11.5 | 25.3 | 52.1 | 74.8 | 35.0 |
| 33.9 to 36.1 | 2.1 | 11.6 | 25.8 | 49.0 | 73.2 | 32.7 |
| 36.1 to 38.2 | 1.3 | 8.3 | 21.5 | 41.7 | 57.2 | 26.9 |
| 38.2 to 40.3 | 0.5 | 4.3 | 11.1 | 21.6 | 29.8 | 13.9 |
| 40.3 to 42.4 | 0.7 | 6.1 | 15.2 | 30.1 | 44.1 | 19.9 |
| 42.4 to 44.5 | 1.1 | 6.7 | 20.2 | 32.6 | 51.1 | 22.7 |
| 44.5 to 46.7 | 1.1 | 6.6 | 17.1 | 29.4 | 48.2 | 20.9 |
| 46.7 to 48.8 | 0.9 | 6.0 | 17.7 | 29.6 | 42.6 | 20.1 |
| 48.8 to 50.9 | 0.4 | 2.6 | 8.1 | 14.1 | 22.1 | 9.6 |
| 50.9 to 53.0 | 0.1 | 0.6 | 1.2 | 2.7 | 2.5 | 1.4 |
| 53.0 to 55.1 | 1.4 | 10.5 | 27.7 | 47.9 | 72.8 | 30.5 |
| 55.1 to 57.3 | 1.0 | 7.0 | 20.1 | 34.5 | 53.4 | 22.1 |
| 57.3 to 59.4 | 0.8 | 5.5 | 16.2 | 24.6 | 41.0 | 16.0 |
| 59.4 to 61.5 | 1.1 | 6.5 | 18.3 | 28.7 | 48.7 | 18.7 |
| 61.5 to 63.6 | 2.0 | 10.1 | 28.8 | 44.8 | 75.6 | 29.7 |
| 63.6 to 65.7 | 2.4 | 9.8 | 26.5 | 41.1 | 72.7 | 26.7 |
| 65.7 to 67.9 | 0.2 | 0.6 | 1.6 | 2.5 | 3.9 | 1.5 |
| 72.1 to 74.2 | 0.5 | 2.1 | 5.8 | 8.5 | 16.9 | 5.8 |
| 74.2 to 76.3 | 0.8 | 2.5 | 7.3 | 11.8 | 19.3 | 7.1 |
| 76.3 to 78.5 | 1.1 | 2.8 | 8.2 | 13.9 | 22.2 | 8.2 |
| 78.5 to 80.6 | 0.9 | 4.5 | 11.7 | 20.5 | 33.1 | 13.1 |
| 80.6 to 82.7 | 0.3 | 1.4 | 3.8 | 6.1 | 12.1 | 4.4 |

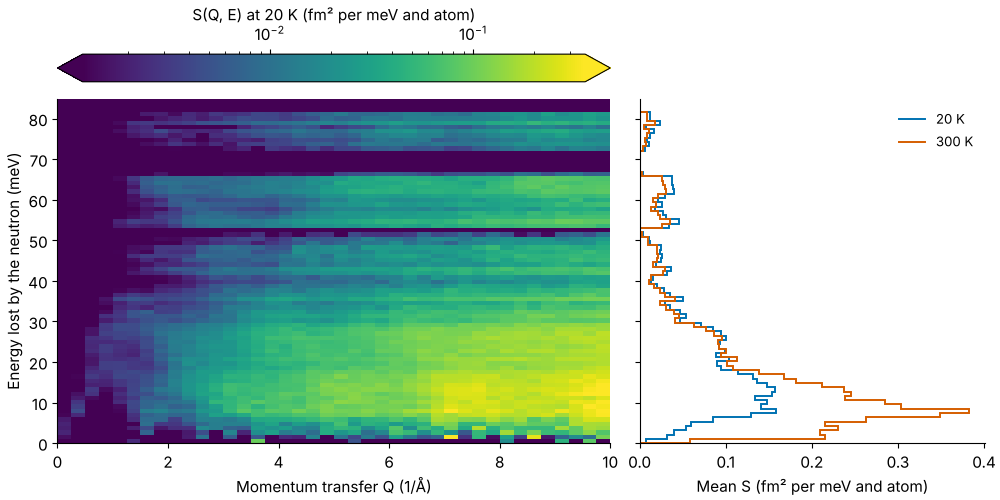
The coherent one-phonon scattering by a powder of S6 at 20 K (left, on a logarithmic scale), and its mean over Q from 2 to 10 1/Å at two temperatures (right). The speckle comes from sampling 100 vectors in each shell of Q.

These are the peaks of the mean spectrum at 20 K. A peak is a bin, 1.06 meV wide, that stands over three combined standard errors above the dip between it and any higher one. The search starts after the first bin that lies wholly above 0.1 THz, and at most the ten highest are listed.

| Energy (meV) | THz | S (fm² per meV and atom) | Standard error of S over ten batches of directions |
| --- | --- | --- | --- |
| 8.0 | 1.92 | 0.1586 | ±0.0032 |
| 13.3 | 3.21 | 0.1569 | ±0.0028 |
| 20.7 | 5.00 | 0.1039 | ±0.0017 |
| 26.0 | 6.28 | 0.1006 | ±0.0019 |
| 31.3 | 7.56 | 0.0541 | ±0.0009 |
| 35.5 | 8.59 | 0.0508 | ±0.0011 |
| 42.9 | 10.38 | 0.0359 | ±0.0009 |
| 46.1 | 11.15 | 0.0262 | ±0.0004 |
| 54.6 | 13.20 | 0.0451 | ±0.0006 |
| 62.0 | 15.00 | 0.0404 | ±0.0006 |

### Limits

As a test, six supercells were drawn from the harmonic phonons' own distribution of displacements, with zero-point motion. This is the rms force that the harmonic constants miss in them, as a share of the whole, at the first of 100, 300 and 600 K where it passes 40%. The test's supercell is smaller than the phonons', and has harmonic constants of its own. A large share need not shift an element's mean frequency much.

| T (K) | All atoms of S6 | O | F | Fe | Pd |
| --- | --- | --- | --- | --- | --- |
| 600 | 36% | 31% | 37% | 41% | 28% |

The bars cover the sampling alone. Incoherent scattering, absorption, scattering by several phonons and the modes' widths are left out, as is which Q and E an instrument can reach. For Fe in S6 41% of the rms force isn't harmonic at 600 K, so that element's motion is rough from there. No separate long-range electric term is added to the phonons, so the splitting of longitudinal from transverse optical modes is missing at Γ and rough near it. The potential has no spins, and magnetic scattering is left out.

## Powder patterns and thermal motion of polymorph S6

DFT here is VASP in r²SCAN+rVV10.

The phonons here are calculated in the learned interatomic potential that was used for the structure search.

A powder pattern is how a laboratory would recognise the phase. The lines' places follow from the cell by Bragg's law, λ = 2d sin θ, and their strengths from the structure factor F = Σ f·exp(−2π² g·U·g)·exp(2πi g·r), summed over the atoms. Here g is the reciprocal vector of length 1/d, r an atom's place, U its tensor of mean square displacements, and f its scattering strength. For X-rays f starts at the atomic number and falls with sin θ/λ, and for neutrons it's a fixed length, which doesn't grow with the atomic number. Both come from standard tables for neutral, natural atoms. The wavelength is set to λ = 1.5406 Å (copper Kα₁) throughout.

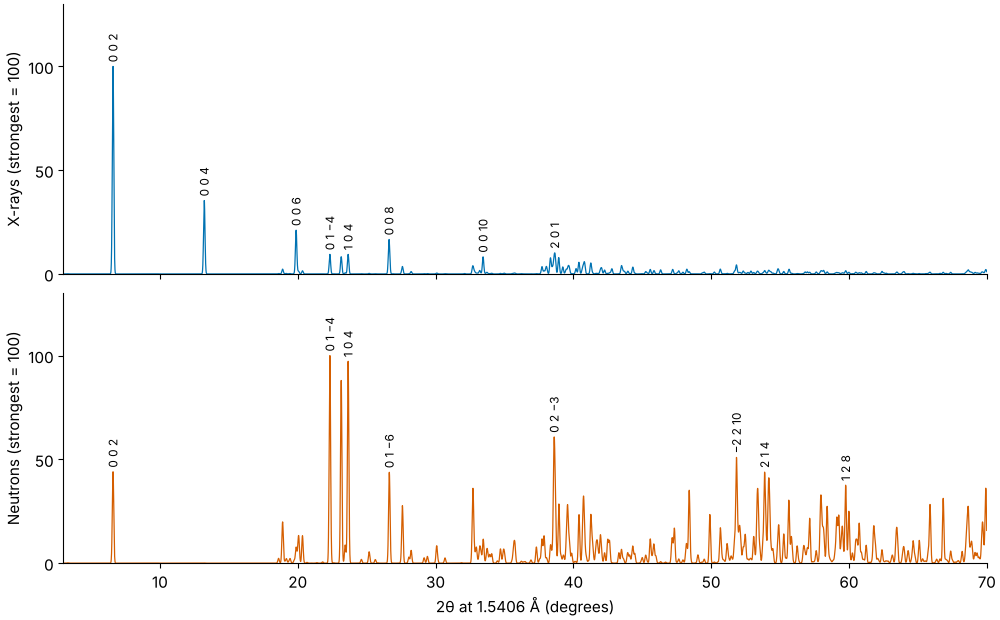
The calculated powder pattern of S6, for X-rays (top) and neutrons (bottom). Lines are given a full width of 0.12°, and some strong peaks are labelled, in the conventional cell of S6, by the reflection that adds the most at their top.

### Polymorph S6

DFT's static cell, in P-1, has a = 5.376, b = 5.448 and c = 26.561 Å, with α = 91.9°, β = 91.6° and γ = 119.5°. The thermal strain comes from the learned potential's phonons in twelve strained cells. To first order it is the elastic compliance times Σ E·γ/V, where E is a mode's energy with its zero-point part, γ its Grüneisen tensor and V the volume. At 300 K that gives 0.30%, 0.56% and 0.95% along a, b and c. The cell then has a = 5.392, b = 5.479 and c = 26.812 Å, with α = 91.8°, β = 91.5° and γ = 119.5°, which is 1.9% larger in volume. The fractional coordinates are left as DFT's.

#### Thermal motion

An atom of mass m has U = Σ E·e·e*/(m·ω²), averaged over the mesh's wave vectors and summed over the branches, where E is a mode's energy with its zero-point part and e the atom's part of its eigenvector. These come from the learned potential's harmonic phonons, on a mesh of 12×12×2. A finite mesh misses a little of the longest waves' motion. At 300 K the distinct sites have the following, in Å², with B = 8π²U for the mean.

| Element and Wyckoff letter | x | y | z | Least U | Middle | Greatest | Mean U | B |
| --- | --- | --- | --- | --- | --- | --- | --- | --- |
| O i | 0.2927 | 0.2730 | 0.7990 | 0.0072 | 0.0092 | 0.0099 | 0.0088 | 0.69 |
| O i | 0.0631 | 0.4088 | 0.2966 | 0.0076 | 0.0082 | 0.0103 | 0.0087 | 0.69 |
| F i | 0.6944 | 0.7870 | 0.9833 | 0.0069 | 0.0167 | 0.0200 | 0.0145 | 1.15 |
| F i | 0.7028 | 0.3970 | 0.4829 | 0.0071 | 0.0172 | 0.0206 | 0.0150 | 1.18 |
| F i | 0.7634 | 0.9273 | 0.4626 | 0.0063 | 0.0158 | 0.0210 | 0.0143 | 1.13 |
| F i | 0.6174 | 0.8592 | 0.6764 | 0.0092 | 0.0118 | 0.0236 | 0.0149 | 1.17 |
| F i | 0.3587 | 0.7589 | 0.0580 | 0.0075 | 0.0151 | 0.0191 | 0.0139 | 1.10 |
| F i | 0.0224 | 0.0279 | 0.9055 | 0.0077 | 0.0183 | 0.0268 | 0.0176 | 1.39 |
| F i | 0.8733 | 0.3616 | 0.3908 | 0.0067 | 0.0185 | 0.0231 | 0.0161 | 1.27 |
| F i | 0.5905 | 0.5427 | 0.5951 | 0.0075 | 0.0178 | 0.0284 | 0.0179 | 1.41 |
| F i | 0.8396 | 0.2858 | 0.0376 | 0.0064 | 0.0157 | 0.0203 | 0.0141 | 1.12 |
| F i | 0.2927 | 0.9855 | 0.1748 | 0.0093 | 0.0120 | 0.0226 | 0.0146 | 1.16 |
| F i | 0.9489 | 0.5447 | 0.8648 | 0.0077 | 0.0157 | 0.0207 | 0.0147 | 1.16 |
| F i | 0.2256 | 0.8780 | 0.4416 | 0.0073 | 0.0149 | 0.0191 | 0.0138 | 1.09 |
| F i | 0.5427 | 0.4413 | 0.1093 | 0.0069 | 0.0196 | 0.0204 | 0.0156 | 1.24 |
| F i | 0.1307 | 0.1434 | 0.6350 | 0.0080 | 0.0165 | 0.0220 | 0.0155 | 1.23 |
| Fe i | 0.9046 | 0.7089 | 0.1439 | 0.0070 | 0.0076 | 0.0087 | 0.0078 | 0.61 |
| Fe i | 0.8864 | 0.7526 | 0.6444 | 0.0072 | 0.0073 | 0.0088 | 0.0078 | 0.61 |
| Fe i | 0.1931 | 0.3628 | 0.0729 | 0.0063 | 0.0069 | 0.0078 | 0.0070 | 0.55 |
| Fe f | 0.5003 | 0.9996 | 0.5000 | 0.0059 | 0.0067 | 0.0073 | 0.0067 | 0.53 |
| Fe i | 0.1843 | 0.3587 | 0.5729 | 0.0062 | 0.0072 | 0.0075 | 0.0070 | 0.55 |
| Fe d | 0.4997 | 0.9999 | 0.0000 | 0.0062 | 0.0066 | 0.0074 | 0.0067 | 0.53 |
| Pd i | 0.6302 | 0.4322 | 0.7539 | 0.0053 | 0.0061 | 0.0099 | 0.0071 | 0.56 |
| Pd i | 0.8684 | 0.0696 | 0.2481 | 0.0051 | 0.0064 | 0.0100 | 0.0072 | 0.57 |
| Pd i | 0.1313 | 0.4320 | 0.7477 | 0.0054 | 0.0060 | 0.0101 | 0.0071 | 0.56 |
| Pd i | 0.3582 | 0.0655 | 0.2491 | 0.0050 | 0.0061 | 0.0094 | 0.0068 | 0.54 |

| T (K) | Mean U of O | Mean U of F | Mean U of Fe | Mean U of Pd |
| --- | --- | --- | --- | --- |
| 0 | 0.0029 | 0.0044 | 0.0017 | 0.0013 |
| 100 | 0.0042 | 0.0065 | 0.0029 | 0.0027 |
| 200 | 0.0064 | 0.0106 | 0.0050 | 0.0048 |
| 300 | 0.0088 | 0.0152 | 0.0072 | 0.0071 |
| 400 | 0.0112 | 0.0199 | 0.0095 | 0.0093 |
| 600 | 0.0164 | 0.0294 | 0.0141 | 0.0139 |
| 900 | 0.0242 | 0.0437 | 0.0211 | 0.0208 |

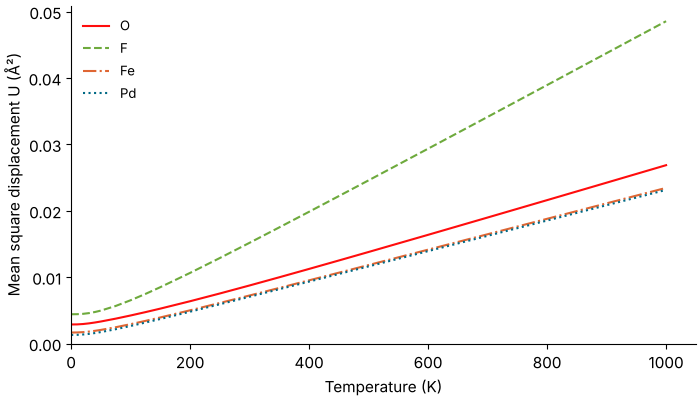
The harmonic mean square displacement along one direction in S6, averaged over directions and over each element's atoms. What remains at 0 K is zero-point motion.

#### The strongest X-ray line, worked through

For 0 0 2, d = 13.3845 Å, so 2θ = 6.60° and sin θ/λ = 0.0374 per Å. Each element's sum is over its atoms in the calculated cell of 50, and holds their phases and thermal factors.

| Element | f (electrons) | Sum, real part | Imaginary part |
| --- | --- | --- | --- |
| O | 7.89 | 3.285 | −0.273 |
| F | 8.90 | −9.788 | 0.816 |
| Fe | 25.60 | −3.467 | 0.289 |
| Pd | 45.57 | 7.960 | −0.663 |

Adding f times each sum gives |F| = 213.5 electrons. The line's strength is |F|² times the number of equivalent reflections, 2, times the Lorentz and polarisation factor (1 + cos²2θ)/(sin²θ·cos θ) = 600.8. Neutrons have the same form without the factor 1 + cos²2θ.

#### Lines

From 2θ = 3.1° to 70°, 318 distinct reflections reach 1% of the strongest for X-rays or for neutrons. These are the 150 strongest. Reflections that overlap are listed apart.

| h k l | d (Å) | 2θ (°) | Equivalents | X-ray F (electrons) | X-ray strength (strongest = 100) | Neutron F (fm) | Neutron strength (strongest = 100) |
| --- | --- | --- | --- | --- | --- | --- | --- |
| 0 0 2 | 13.3845 | 6.60 | 2 | 213.5 | 100.0 | 22.1 | 44.0 |
| 0 0 4 | 6.6923 | 13.22 | 2 | 255.9 | 35.4 | 1.9 | 0.1 |
| 1 −1 0 | 4.6935 | 18.89 | 2 | 58.6 | 0.9 | 26.5 | 7.9 |
| 1 0 0 | 4.6893 | 18.91 | 2 | 75.0 | 1.5 | 33.1 | 12.3 |
| 0 0 6 | 4.4615 | 19.88 | 2 | 299.8 | 21.1 | 27.3 | 7.6 |
| 0 1 2 | 4.4181 | 20.08 | 2 | 56.5 | 0.7 | 29.9 | 8.9 |
| 1 0 2 | 4.3617 | 20.34 | 2 | 82.5 | 1.5 | 36.8 | 13.2 |
| 0 1 −4 | 3.9774 | 22.33 | 2 | 226.3 | 9.4 | 111.0 | 100.0 |
| −1 1 4 | 3.8381 | 23.16 | 2 | 220.4 | 8.3 | 107.8 | 87.9 |
| 0 1 4 | 3.7915 | 23.44 | 2 | 57.5 | 0.5 | 34.4 | 8.7 |
| 1 0 4 | 3.7578 | 23.66 | 2 | 240.5 | 9.4 | 115.8 | 97.4 |
| 1 −1 5 | 3.5338 | 25.18 | 2 | 42.5 | 0.3 | 28.9 | 5.4 |
| 0 0 8 | 3.3461 | 26.62 | 2 | 319.0 | 13.0 | 40.6 | 9.6 |
| 0 1 −6 | 3.3420 | 26.65 | 2 | 184.5 | 4.3 | 78.7 | 35.8 |
| −1 1 6 | 3.2296 | 27.60 | 2 | 172.1 | 3.5 | 71.1 | 27.4 |
| 1 0 6 | 3.1586 | 28.23 | 2 | 101.4 | 1.2 | 34.5 | 6.2 |
| 1 −1 7 | 2.9684 | 30.08 | 2 | 62.6 | 0.4 | 41.9 | 8.0 |
| 1 −2 0 | 2.7376 | 32.69 | 2 | 142.2 | 1.7 | 48.6 | 9.3 |
| 1 1 0 | 2.7351 | 32.72 | 2 | 164.1 | 2.2 | 77.4 | 23.5 |
| 1 −2 1 | 2.7318 | 32.76 | 2 | 32.8 | 0.1 | 35.0 | 4.8 |
| −1 2 1 | 2.7150 | 32.96 | 2 | 36.6 | 0.1 | 42.4 | 7.0 |
| 2 −1 0 | 2.6950 | 33.22 | 2 | 125.2 | 1.2 | 38.8 | 5.7 |
| −2 1 1 | 2.6884 | 33.30 | 2 | 26.2 | 0.1 | 32.8 | 4.1 |
| 0 0 10 | 2.6769 | 33.45 | 2 | 312.5 | 7.6 | 41.2 | 6.4 |
| 2 −1 1 | 2.6746 | 33.48 | 2 | 27.9 | 0.1 | 37.8 | 5.4 |
| −2 1 2 | 2.6552 | 33.73 | 2 | 94.1 | 0.7 | 34.5 | 4.4 |
| 2 −1 2 | 2.6290 | 34.08 | 2 | 66.2 | 0.3 | 35.1 | 4.5 |
| 0 1 −9 | 2.5824 | 34.71 | 2 | 57.1 | 0.2 | 43.9 | 6.8 |
| 1 0 −9 | 2.5672 | 34.92 | 2 | 54.9 | 0.2 | 39.1 | 5.3 |
| 1 −1 9 | 2.5153 | 35.67 | 2 | 59.8 | 0.2 | 46.3 | 7.2 |
| −1 1 9 | 2.5095 | 35.75 | 2 | 68.4 | 0.3 | 48.3 | 7.8 |
| −1 2 5 | 2.4078 | 37.32 | 2 | 46.7 | 0.1 | 50.2 | 7.8 |
| 2 −1 5 | 2.3828 | 37.72 | 2 | 56.0 | 0.2 | 50.0 | 7.5 |
| 1 0 −10 | 2.3736 | 37.87 | 2 | 149.5 | 1.3 | 65.8 | 13.0 |
| 2 0 −1 | 2.3454 | 38.35 | 2 | 280.5 | 4.6 | 42.5 | 5.3 |
| 2 −2 1 | 2.3383 | 38.47 | 2 | 176.0 | 1.8 | 38.9 | 4.4 |
| 0 2 −3 | 2.3310 | 38.59 | 2 | 325.8 | 6.1 | 128.4 | 47.8 |
| 1 −1 10 | 2.3279 | 38.65 | 2 | 102.7 | 0.6 | 43.2 | 5.4 |
| 2 0 1 | 2.3262 | 38.68 | 2 | 337.2 | 6.5 | 89.4 | 23.1 |
| −1 1 10 | 2.3227 | 38.74 | 2 | 32.0 | 0.1 | 48.3 | 6.7 |
| −2 2 2 | 2.3105 | 38.95 | 2 | 315.2 | 5.6 | 97.9 | 27.3 |
| 1 0 10 | 2.2789 | 39.51 | 2 | 75.5 | 0.3 | 46.5 | 6.0 |
| 1 1 6 | 2.2751 | 39.58 | 2 | 111.6 | 0.7 | 89.3 | 22.1 |
| −2 2 3 | 2.2682 | 39.71 | 2 | 215.5 | 2.5 | 61.5 | 10.4 |
| 1 −2 7 | 2.2589 | 39.88 | 2 | 50.0 | 0.1 | 41.8 | 4.8 |
| 0 0 12 | 2.2308 | 40.40 | 2 | 318.4 | 5.2 | 50.8 | 6.9 |
| −2 1 7 | 2.2301 | 40.41 | 2 | 90.3 | 0.4 | 78.9 | 16.6 |
| 2 −2 4 | 2.2163 | 40.68 | 2 | 175.9 | 1.6 | 56.9 | 8.6 |
| 0 1 −11 | 2.2130 | 40.74 | 2 | 106.4 | 0.6 | 96.6 | 24.6 |
| 0 2 4 | 2.2091 | 40.82 | 2 | 302.2 | 4.6 | 62.0 | 10.1 |
| 2 0 −5 | 2.1860 | 41.26 | 2 | 325.8 | 5.2 | 93.0 | 22.2 |
| 2 0 4 | 2.1808 | 41.37 | 2 | 116.4 | 0.7 | 58.2 | 8.7 |
| 1 1 7 | 2.1673 | 41.64 | 2 | 72.5 | 0.3 | 54.4 | 7.5 |
| 1 −1 11 | 2.1627 | 41.73 | 2 | 62.4 | 0.2 | 59.8 | 9.0 |
| 2 −2 5 | 2.1514 | 41.96 | 2 | 191.2 | 1.7 | 70.0 | 12.2 |
| 0 2 5 | 2.1365 | 42.27 | 2 | 200.3 | 1.9 | 45.1 | 5.0 |
| −2 1 8 | 2.1258 | 42.49 | 2 | 75.7 | 0.3 | 63.2 | 9.8 |
| 1 0 11 | 2.1194 | 42.62 | 2 | 83.7 | 0.3 | 65.3 | 10.3 |
| −1 2 8 | 2.0878 | 43.30 | 2 | 37.5 | 0.1 | 46.2 | 5.0 |
| 2 −2 6 | 2.0791 | 43.49 | 2 | 294.7 | 3.8 | 53.1 | 6.6 |
| 0 2 6 | 2.0584 | 43.95 | 2 | 172.9 | 1.3 | 42.5 | 4.2 |
| 2 0 −7 | 2.0424 | 44.32 | 2 | 279.5 | 3.3 | 57.2 | 7.4 |
| 2 0 6 | 2.0362 | 44.46 | 2 | 91.3 | 0.3 | 44.9 | 4.5 |
| 0 2 −8 | 1.9887 | 45.58 | 2 | 235.4 | 2.2 | 73.0 | 11.5 |
| 1 0 12 | 1.9785 | 45.83 | 2 | 38.2 | 0.1 | 45.3 | 4.4 |
| 0 2 7 | 1.9774 | 45.85 | 2 | 201.2 | 1.6 | 47.7 | 4.9 |
| 0 1 −13 | 1.9260 | 47.15 | 2 | 69.6 | 0.2 | 66.2 | 8.9 |
| 2 −2 8 | 1.9236 | 47.21 | 2 | 239.1 | 2.1 | 49.6 | 5.0 |
| −2 2 8 | 1.9190 | 47.33 | 2 | 19.4 | 0.0 | 88.4 | 15.8 |
| 1 −1 13 | 1.8874 | 48.17 | 2 | 43.8 | 0.1 | 54.4 | 5.8 |
| 2 0 8 | 1.8789 | 48.41 | 2 | 176.1 | 1.1 | 133.8 | 34.9 |
| 0 2 −10 | 1.8260 | 49.90 | 2 | 63.9 | 0.1 | 112.5 | 23.4 |
| 1 0 −14 | 1.8006 | 50.66 | 2 | 102.9 | 0.3 | 73.3 | 9.7 |
| 2 0 9 | 1.8004 | 50.66 | 2 | 251.0 | 1.9 | 54.4 | 5.4 |
| 1 2 2 | 1.7670 | 51.69 | 2 | 49.4 | 0.1 | 51.7 | 4.7 |
| −2 2 10 | 1.7624 | 51.83 | 2 | 378.1 | 4.2 | 164.0 | 46.7 |
| 1 2 −4 | 1.7596 | 51.92 | 2 | 104.3 | 0.3 | 77.8 | 10.5 |
| 2 1 2 | 1.7557 | 52.05 | 2 | 140.6 | 0.6 | 85.3 | 12.6 |
| 1 −3 4 | 1.7530 | 52.13 | 2 | 124.7 | 0.5 | 73.6 | 9.3 |
| 0 2 −11 | 1.7471 | 52.32 | 2 | 217.5 | 1.4 | 56.9 | 5.5 |
| 3 −1 2 | 1.7423 | 52.48 | 2 | 103.6 | 0.3 | 75.5 | 9.7 |
| 2 0 10 | 1.7238 | 53.08 | 2 | 156.0 | 0.7 | 82.3 | 11.3 |
| −2 3 4 | 1.7164 | 53.33 | 2 | 183.9 | 0.9 | 118.0 | 23.1 |
| −3 2 4 | 1.7142 | 53.41 | 2 | 176.5 | 0.9 | 120.5 | 24.0 |
| 1 2 4 | 1.7107 | 53.52 | 2 | 77.1 | 0.2 | 65.0 | 7.0 |
| −1 2 12 | 1.7040 | 53.75 | 2 | 132.5 | 0.5 | 68.5 | 7.7 |
| 2 1 4 | 1.7006 | 53.87 | 2 | 186.4 | 0.9 | 136.4 | 30.4 |
| 1 2 −6 | 1.6996 | 53.90 | 2 | 163.9 | 0.7 | 90.1 | 13.2 |
| 2 −1 12 | 1.6971 | 53.99 | 2 | 108.4 | 0.3 | 80.2 | 10.5 |
| 3 −1 4 | 1.6925 | 54.15 | 2 | 197.0 | 1.0 | 128.6 | 26.8 |
| 1 −3 6 | 1.6902 | 54.23 | 2 | 171.8 | 0.8 | 125.1 | 25.3 |
| −2 2 11 | 1.6871 | 54.33 | 2 | 195.0 | 1.0 | 64.9 | 6.8 |
| 1 1 12 | 1.6826 | 54.49 | 2 | 124.8 | 0.4 | 53.3 | 4.6 |
| 0 0 16 | 1.6731 | 54.83 | 2 | 270.3 | 1.9 | 66.8 | 7.1 |
| 0 2 −12 | 1.6710 | 54.90 | 2 | 222.5 | 1.3 | 86.5 | 11.8 |
| 0 2 11 | 1.6608 | 55.27 | 2 | 211.3 | 1.1 | 81.5 | 10.4 |
| −3 2 6 | 1.6510 | 55.62 | 2 | 153.9 | 0.6 | 110.3 | 18.9 |
| 2 0 11 | 1.6500 | 55.66 | 2 | 262.9 | 1.7 | 79.6 | 9.8 |
| −2 3 6 | 1.6460 | 55.81 | 2 | 103.1 | 0.3 | 81.4 | 10.2 |
| 1 2 6 | 1.6346 | 56.23 | 2 | 87.2 | 0.2 | 69.6 | 7.4 |
| 3 −1 6 | 1.6223 | 56.69 | 2 | 67.5 | 0.1 | 57.3 | 5.0 |
| −2 2 12 | 1.6148 | 56.98 | 2 | 202.0 | 1.0 | 62.6 | 5.8 |
| 1 1 −14 | 1.6105 | 57.15 | 2 | 180.7 | 0.8 | 117.0 | 20.4 |
| 0 2 −13 | 1.5983 | 57.62 | 2 | 201.9 | 0.9 | 63.0 | 5.8 |
| 1 −2 14 | 1.5906 | 57.93 | 2 | 185.8 | 0.8 | 105.3 | 16.1 |
| 2 −3 8 | 1.5893 | 57.98 | 2 | 114.0 | 0.3 | 92.1 | 12.3 |
| 0 3 0 | 1.5880 | 58.03 | 2 | 99.4 | 0.2 | 55.7 | 4.5 |
| 0 3 −2 | 1.5864 | 58.10 | 2 | 138.7 | 0.4 | 82.0 | 9.7 |
| 2 0 −13 | 1.5848 | 58.16 | 2 | 248.1 | 1.4 | 69.4 | 7.0 |
| −3 1 8 | 1.5841 | 58.19 | 2 | 70.9 | 0.1 | 59.1 | 5.1 |
| −2 1 14 | 1.5787 | 58.41 | 2 | 187.2 | 0.8 | 127.2 | 23.3 |
| 3 0 −2 | 1.5611 | 59.13 | 2 | 149.9 | 0.5 | 98.1 | 13.6 |
| −1 3 8 | 1.5581 | 59.26 | 2 | 161.8 | 0.6 | 125.7 | 22.2 |
| 3 −3 2 | 1.5544 | 59.41 | 2 | 73.4 | 0.1 | 55.4 | 4.3 |
| 3 −2 8 | 1.5516 | 59.53 | 2 | 145.7 | 0.5 | 94.0 | 12.3 |
| 1 2 8 | 1.5466 | 59.74 | 2 | 187.4 | 0.7 | 133.7 | 24.8 |
| −2 2 13 | 1.5458 | 59.78 | 2 | 174.9 | 0.6 | 65.9 | 6.0 |
| −1 2 14 | 1.5455 | 59.79 | 2 | 105.0 | 0.2 | 67.7 | 6.4 |
| 2 −1 14 | 1.5409 | 59.99 | 2 | 190.9 | 0.8 | 129.1 | 23.0 |
| 1 1 −15 | 1.5349 | 60.25 | 2 | 84.1 | 0.1 | 59.7 | 4.9 |
| 0 2 −14 | 1.5294 | 60.49 | 2 | 193.1 | 0.8 | 79.7 | 8.7 |
| 1 1 14 | 1.5270 | 60.59 | 2 | 117.6 | 0.3 | 83.7 | 9.5 |
| 2 1 −10 | 1.5236 | 60.74 | 2 | 173.1 | 0.6 | 118.1 | 18.9 |
| 2 0 13 | 1.5122 | 61.25 | 2 | 239.1 | 1.2 | 75.2 | 7.6 |
| 2 −3 10 | 1.5001 | 61.80 | 2 | 161.0 | 0.5 | 110.5 | 16.1 |
| −3 1 10 | 1.4977 | 61.90 | 2 | 145.0 | 0.4 | 79.0 | 8.2 |
| 0 0 18 | 1.4872 | 62.39 | 2 | 251.5 | 1.2 | 70.4 | 6.4 |
| −1 3 10 | 1.4658 | 63.41 | 2 | 117.4 | 0.3 | 76.9 | 7.5 |
| 1 1 −16 | 1.4646 | 63.46 | 2 | 101.9 | 0.2 | 80.2 | 8.2 |
| 3 −2 10 | 1.4634 | 63.52 | 2 | 105.9 | 0.2 | 72.5 | 6.7 |
| 0 2 14 | 1.4556 | 63.90 | 2 | 192.5 | 0.7 | 58.2 | 4.3 |
| 0 1 −18 | 1.4405 | 64.65 | 2 | 125.9 | 0.3 | 86.9 | 9.3 |
| 2 1 −12 | 1.4321 | 65.08 | 2 | 93.1 | 0.2 | 71.1 | 6.2 |
| 0 3 −9 | 1.4313 | 65.12 | 2 | 56.1 | 0.1 | 68.3 | 5.7 |
| −1 1 18 | 1.4167 | 65.88 | 2 | 215.5 | 0.8 | 147.4 | 26.1 |
| 1 0 18 | 1.3987 | 66.84 | 2 | 213.8 | 0.8 | 161.7 | 30.8 |
| 2 0 15 | 1.3888 | 67.38 | 2 | 218.6 | 0.8 | 70.3 | 5.8 |
| 2 −4 1 | 1.3691 | 68.47 | 2 | 93.0 | 0.1 | 64.2 | 4.7 |
| 2 2 0 | 1.3675 | 68.56 | 2 | 235.6 | 0.9 | 107.5 | 13.2 |
| 2 −4 2 | 1.3659 | 68.66 | 2 | 330.5 | 1.7 | 144.7 | 23.8 |
| 2 2 1 | 1.3618 | 68.89 | 2 | 187.3 | 0.5 | 75.4 | 6.4 |
| −2 4 2 | 1.3575 | 69.14 | 2 | 219.4 | 0.7 | 62.6 | 4.4 |
| 2 2 −4 | 1.3550 | 69.29 | 2 | 182.3 | 0.5 | 65.2 | 4.8 |
| 2 −4 4 | 1.3491 | 69.63 | 2 | 223.5 | 0.8 | 69.8 | 5.4 |
| −1 1 19 | 1.3485 | 69.67 | 2 | 41.3 | 0.0 | 86.9 | 8.4 |
| −4 2 1 | 1.3476 | 69.73 | 2 | 204.3 | 0.6 | 64.4 | 4.6 |
| 4 −2 0 | 1.3475 | 69.73 | 2 | 31.3 | 0.0 | 74.0 | 6.1 |
| 0 2 −17 | 1.3453 | 69.86 | 2 | 185.1 | 0.5 | 65.3 | 4.7 |
| −4 2 2 | 1.3442 | 69.93 | 2 | 242.3 | 0.9 | 149.8 | 24.9 |
| 4 −2 1 | 1.3441 | 69.93 | 2 | 229.6 | 0.8 | 80.4 | 7.2 |

### Limits

As a test, six supercells were drawn from the harmonic phonons' own distribution of displacements, with zero-point motion. This is the rms force that the harmonic constants miss in them, as a share of the whole, at the first of 100, 300 and 600 K where it passes 40%. The test's supercell is smaller than the phonons', and has harmonic constants of its own. A large share need not shift an element's mean frequency much.

| T (K) | All atoms of S6 | O | F | Fe | Pd |
| --- | --- | --- | --- | --- | --- |
| 600 | 36% | 31% | 37% | 41% | 28% |

Texture, absorption, anomalous scattering and diffuse scattering are left out. The neutron pattern is the nuclei's alone, with no magnetic lines. For Fe in S6 41% of the rms force isn't harmonic at 600 K, so that element's motion is rough from there. No separate long-range electric term is added to the phonons, so the splitting of longitudinal from transverse optical modes is missing at Γ and rough near it. Fluorescence from Fe would raise the background at this wavelength (copper Kα₁).

## Local structure and the atoms' vibrations of polymorph S6

The phonons here are calculated in the learned interatomic potential that was used for the structure search.

Total scattering and X-ray absorption fine structure see distances between atoms, blurred by vibration. Neighbours tend to move together, so the blur is less than their separate motions would give. For two atoms joined by the unit vector d, the mean square relative displacement is σ² = d·U₁·d + d·U₂·d − 2⟨(d·u₁)(d·u₂)⟩, where U is an atom's own mean square displacement and the last term is summed over all the phonons with their phases.

### Polymorph S6

The phonons are the learned potential's, from a supercell of 2900 atoms and a mesh of 12×12×2 wave vectors. Distances are those of its static structure, with no thermal expansion.

#### Near contacts

Each row is a set of contacts that symmetry makes equal, in the first shell of its two elements. Two elements are listed if their shortest distance is within 1.25 times the larger of their nearest-neighbour distances. A shell ends at the widest gap in their distances that begins within 1.35 times the shortest. σ² is in Å². The last column is the share of the two atoms' separate motion at 300 K that their moving together removes.

| Pair | Length (Å) | In the primitive cell | σ² at 20 K | σ² at 100 K | σ² at 200 K | σ² at 300 K | σ² at 450 K | σ² at 600 K | Correlation |
| --- | --- | --- | --- | --- | --- | --- | --- | --- | --- |
| Fe–O | 1.897 | 2 | 0.0025 | 0.0025 | 0.0028 | 0.0032 | 0.0041 | 0.0050 | 78% |
| Fe–O | 1.898 | 2 | 0.0025 | 0.0025 | 0.0028 | 0.0032 | 0.0041 | 0.0051 | 78% |
| Pd–O | 1.996 | 2 | 0.0024 | 0.0024 | 0.0026 | 0.0030 | 0.0038 | 0.0047 | 83% |
| Pd–O | 2.004 | 2 | 0.0025 | 0.0025 | 0.0027 | 0.0031 | 0.0040 | 0.0050 | 83% |
| Pd–O | 2.007 | 2 | 0.0025 | 0.0025 | 0.0028 | 0.0032 | 0.0041 | 0.0052 | 78% |
| Pd–O | 2.019 | 2 | 0.0027 | 0.0027 | 0.0029 | 0.0035 | 0.0045 | 0.0056 | 80% |
| Pd–O | 2.021 | 2 | 0.0024 | 0.0024 | 0.0027 | 0.0032 | 0.0041 | 0.0051 | 76% |
| Pd–O | 2.021 | 2 | 0.0024 | 0.0024 | 0.0027 | 0.0032 | 0.0041 | 0.0051 | 78% |
| Fe–F | 1.874 | 2 | 0.0023 | 0.0023 | 0.0025 | 0.0029 | 0.0037 | 0.0046 | 82% |
| Fe–F | 1.879 | 2 | 0.0023 | 0.0024 | 0.0026 | 0.0030 | 0.0038 | 0.0047 | 82% |
| Fe–F | 1.887 | 2 | 0.0024 | 0.0025 | 0.0027 | 0.0031 | 0.0040 | 0.0049 | 83% |
| Fe–F | 1.891 | 2 | 0.0024 | 0.0025 | 0.0027 | 0.0031 | 0.0040 | 0.0050 | 82% |
| Fe–F | 1.914 | 2 | 0.0025 | 0.0026 | 0.0029 | 0.0034 | 0.0044 | 0.0055 | 77% |
| Fe–F | 1.915 | 2 | 0.0026 | 0.0026 | 0.0029 | 0.0034 | 0.0045 | 0.0056 | 77% |
| Fe–F | 1.922 | 2 | 0.0026 | 0.0027 | 0.0030 | 0.0036 | 0.0047 | 0.0059 | 74% |
| Fe–F | 1.923 | 2 | 0.0026 | 0.0026 | 0.0030 | 0.0035 | 0.0046 | 0.0058 | 72% |
| Fe–F | 1.923 | 2 | 0.0026 | 0.0027 | 0.0030 | 0.0036 | 0.0047 | 0.0059 | 74% |
| Fe–F | 1.924 | 2 | 0.0026 | 0.0027 | 0.0030 | 0.0036 | 0.0046 | 0.0058 | 73% |
| Fe–F | 1.924 | 2 | 0.0026 | 0.0027 | 0.0030 | 0.0036 | 0.0047 | 0.0059 | 73% |
| Fe–F | 1.925 | 2 | 0.0027 | 0.0027 | 0.0031 | 0.0037 | 0.0048 | 0.0060 | 76% |
| Fe–F | 1.926 | 2 | 0.0026 | 0.0027 | 0.0030 | 0.0036 | 0.0047 | 0.0059 | 73% |
| Fe–F | 1.930 | 2 | 0.0027 | 0.0028 | 0.0031 | 0.0038 | 0.0049 | 0.0062 | 76% |
| Fe–F | 1.933 | 2 | 0.0027 | 0.0028 | 0.0031 | 0.0038 | 0.0050 | 0.0063 | 74% |
| Fe–F | 1.935 | 2 | 0.0027 | 0.0028 | 0.0031 | 0.0038 | 0.0049 | 0.0062 | 73% |
| Fe–F | 1.935 | 2 | 0.0027 | 0.0028 | 0.0032 | 0.0038 | 0.0051 | 0.0064 | 74% |
| Fe–F | 1.942 | 2 | 0.0027 | 0.0028 | 0.0032 | 0.0039 | 0.0051 | 0.0065 | 73% |
| Fe–F | 1.942 | 2 | 0.0027 | 0.0028 | 0.0032 | 0.0039 | 0.0051 | 0.0065 | 74% |
| Fe–F | 1.943 | 2 | 0.0027 | 0.0028 | 0.0032 | 0.0038 | 0.0050 | 0.0063 | 75% |
| Fe–F | 1.950 | 2 | 0.0028 | 0.0029 | 0.0033 | 0.0040 | 0.0054 | 0.0068 | 74% |
| Fe–F | 1.953 | 2 | 0.0027 | 0.0028 | 0.0033 | 0.0040 | 0.0053 | 0.0067 | 74% |
| Fe–F | 1.961 | 2 | 0.0029 | 0.0030 | 0.0035 | 0.0042 | 0.0057 | 0.0072 | 73% |
| Fe–F | 1.970 | 2 | 0.0030 | 0.0031 | 0.0036 | 0.0044 | 0.0059 | 0.0075 | 72% |
| Fe–F | 1.980 | 2 | 0.0033 | 0.0033 | 0.0039 | 0.0049 | 0.0066 | 0.0084 | 71% |
| Fe–F | 1.983 | 2 | 0.0033 | 0.0034 | 0.0040 | 0.0049 | 0.0067 | 0.0085 | 71% |
| Pd–F | 1.985 | 2 | 0.0023 | 0.0023 | 0.0025 | 0.0030 | 0.0039 | 0.0049 | 85% |
| Pd–F | 1.988 | 2 | 0.0023 | 0.0023 | 0.0026 | 0.0030 | 0.0039 | 0.0050 | 84% |

Where a shell is narrow, a measurement sees its thermal σ² and the static variance of its lengths added together. By kind, and split at any gap of over 0.2 Å, these are:

| Pair | Contacts in the primitive cell | Mean length (Å) | Static variance (Å²) | Thermal σ² at 20 K (Å²) | At 300 K | Range of lengths (Å) | Range of σ² at 300 K |
| --- | --- | --- | --- | --- | --- | --- | --- |
| Fe–O | 4 | 1.897 | 0.0000 | 0.0025 | 0.0032 | 1.897 to 1.898 | 0.0032 to 0.0032 |
| Pd–O | 12 | 2.011 | 0.0001 | 0.0025 | 0.0032 | 1.996 to 2.021 | 0.0030 to 0.0035 |
| Fe–F | 52 | 1.930 | 0.0007 | 0.0027 | 0.0037 | 1.874 to 1.983 | 0.0029 to 0.0049 |
| Pd–F | 4 | 1.986 | 0.0000 | 0.0023 | 0.0030 | 1.985 to 1.988 | 0.0030 to 0.0030 |

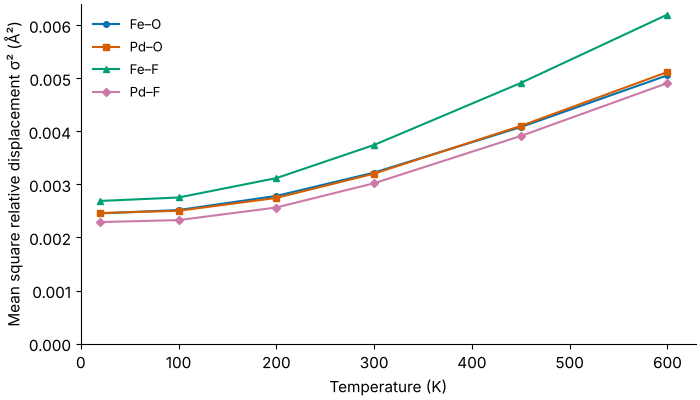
The mean σ² of each kind of near contact in S6. A stiff bond has a small value that rises slowly.

#### Pair distribution

Every pair within 13.5 Å adds a Gaussian of variance σ² at its distance. With ρᵢⱼ(r) the pairs of two elements per Å and per atom, each counted from both of its atoms, ρ the atoms per Å³ and w an element's weight, G(r) = Σ wᵢ·wⱼ·ρᵢⱼ(r)/(⟨w⟩²·r) − 4πr·ρ. Here ρ = 1/14.016. For X-rays w is taken as the atomic number, and for neutrons it is the natural element's scattering length in pymatgen's table. At 300 K, in 1/Å²:

| r (Å) | X-rays | neutrons |
| --- | --- | --- |
| 1.20 | −1.08 | −1.08 |
| 1.30 | −1.17 | −1.17 |
| 1.40 | −1.26 | −1.26 |
| 1.50 | −1.34 | −1.34 |
| 1.60 | −1.43 | −1.43 |
| 1.70 | −1.52 | −1.51 |
| 1.80 | −0.82 | −0.14 |
| 1.90 | 3.43 | 7.15 |
| 2.00 | 3.22 | 4.57 |
| 2.10 | −1.08 | −1.08 |
| 2.20 | −1.96 | −1.96 |
| 2.30 | −2.06 | −2.05 |
| 2.40 | −2.11 | −2.03 |
| 2.50 | −1.75 | −1.48 |
| 2.60 | 2.21 | 0.35 |
| 2.70 | 9.79 | 2.42 |
| 2.80 | 4.83 | 1.19 |
| 2.90 | −1.08 | −0.86 |
| 3.00 | −1.55 | −1.50 |
| 3.10 | −1.28 | −1.46 |
| 3.20 | −1.35 | −1.40 |
| 3.30 | −1.06 | −1.29 |
| 3.40 | −0.50 | −1.12 |
| 3.50 | −0.61 | −1.08 |
| 3.60 | −0.85 | −0.63 |
| 3.70 | 0.51 | 1.35 |
| 3.80 | 1.19 | 2.39 |
| 3.90 | −0.39 | 1.32 |
| 4.00 | −1.15 | 0.40 |
| 4.10 | −1.34 | −0.31 |
| 4.20 | −1.32 | −0.45 |
| 4.30 | −1.05 | 0.02 |
| 4.40 | −0.66 | 0.59 |
| 4.50 | 0.04 | 0.67 |
| 4.60 | 2.15 | 0.38 |
| 4.70 | 3.78 | −0.08 |
| 4.80 | 1.80 | −0.80 |
| 4.90 | −0.90 | −1.23 |
| 5.00 | −1.38 | −0.89 |
| 5.10 | −0.91 | −0.13 |
| 5.20 | −0.08 | 0.72 |
| 5.30 | 2.38 | 2.00 |
| 5.40 | 5.54 | 3.31 |
| 5.50 | 4.56 | 3.07 |
| 5.60 | 1.15 | 1.89 |
| 5.70 | −0.45 | 0.60 |
| 5.80 | −0.94 | −0.57 |
| 5.90 | −1.38 | −1.21 |
| 6.00 | −1.83 | −1.44 |
| 6.10 | −2.24 | −1.46 |
| 6.20 | −2.38 | −1.53 |
| 6.30 | −2.02 | −1.43 |
| 6.40 | −1.68 | −1.13 |
| 6.50 | −1.61 | −0.79 |
| 6.60 | −1.44 | −0.40 |
| 6.70 | −1.04 | −0.08 |
| 6.80 | −0.69 | −0.14 |
| 6.90 | −0.17 | −0.28 |
| 7.00 | 1.28 | −0.05 |
| 7.10 | 3.89 | 0.50 |
| 7.20 | 4.98 | 0.72 |
| 7.30 | 2.68 | 0.35 |
| 7.40 | −0.11 | 0.05 |
| 7.50 | −1.16 | 0.00 |
| 7.60 | −1.45 | −0.26 |
| 7.70 | −1.40 | −0.35 |
| 7.80 | −1.41 | −0.43 |
| 7.90 | −1.42 | −0.55 |
| 8.00 | −0.50 | −0.27 |

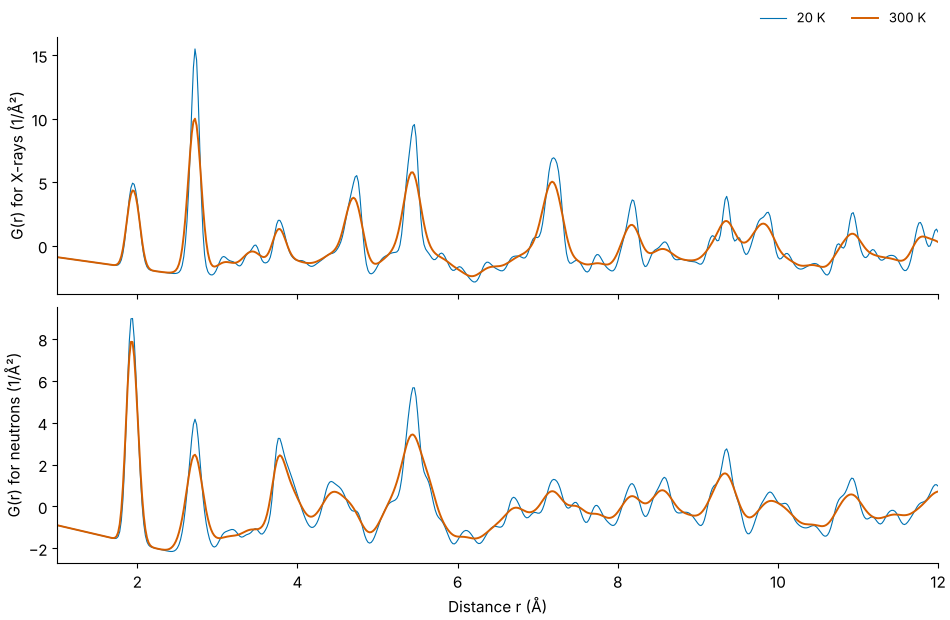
The reduced pair distribution function of S6 at 20 and 300 K, weighted for X-rays and for neutrons. The peaks' widths come from harmonic vibration alone, with no instrument's blur.

#### Kinetic energies and isotopes

An atom's kinetic energy K is half of its share of every mode's energy, and its mean force constant is its mass times its mean square angular frequency. K exceeds the classical 3kT/2 by an amount that, when hot, goes as the force constant over the mass, so among one element's sites the stiffest draws the heavy isotopes most. Modes too soft to count elsewhere are given their classical energy here. For a nominal isotope one unit heavier than the element's mean mass m, whether or not it has one, ln β = (K/kT − 3/2)/(m + 1), to first order in the mass. For the first site below at 300 K that is (56.035/25.852 − 1.5)/(16.00 + 1) = 39.27×10⁻³. Between two phases at equilibrium the difference of their 1000 ln β is the vibrational part of the fractionation, per thousand. In the heaviest elements the nucleus's size matters more.

| Element | Atoms | Nearest neighbour (Å) | K at 20 K (meV) | K at 300 K | K at 600 K | Force constant (N/m) | 1000 ln β at 300 K | At 600 K |
| --- | --- | --- | --- | --- | --- | --- | --- | --- |
| O | 2 | 1.897 | 45.344 | 56.035 | 86.881 | 243 | 39.27 | 10.61 |
| O | 2 | 1.898 | 45.504 | 56.135 | 86.937 | 245 | 39.50 | 10.67 |
| F | 2 | 1.914 | 27.386 | 46.588 | 81.693 | 127 | 15.11 | 4.00 |
| F | 2 | 1.915 | 27.118 | 46.452 | 81.617 | 125 | 14.84 | 3.93 |
| F | 2 | 1.923 | 27.359 | 46.601 | 81.703 | 128 | 15.13 | 4.01 |
| F | 2 | 1.980 | 27.641 | 46.328 | 81.509 | 121 | 14.60 | 3.82 |
| F | 2 | 1.930 | 26.941 | 46.172 | 81.451 | 120 | 14.30 | 3.77 |
| F | 2 | 1.874 | 26.917 | 46.746 | 81.807 | 131 | 15.41 | 4.11 |
| F | 2 | 1.922 | 26.350 | 46.139 | 81.450 | 120 | 14.24 | 3.77 |
| F | 2 | 1.879 | 26.972 | 46.773 | 81.821 | 132 | 15.46 | 4.12 |
| F | 2 | 1.924 | 27.472 | 46.646 | 81.727 | 128 | 15.22 | 4.03 |
| F | 2 | 1.983 | 27.685 | 46.365 | 81.531 | 122 | 14.68 | 3.84 |
| F | 2 | 1.891 | 27.508 | 46.583 | 81.683 | 127 | 15.10 | 3.99 |
| F | 2 | 1.925 | 27.245 | 46.370 | 81.563 | 123 | 14.68 | 3.88 |
| F | 2 | 1.923 | 26.340 | 46.084 | 81.416 | 119 | 14.13 | 3.73 |
| F | 2 | 1.887 | 27.169 | 46.474 | 81.627 | 125 | 14.89 | 3.94 |
| Fe | 2 | 1.874 | 24.241 | 44.959 | 80.796 | 292 | 4.21 | 1.10 |
| Fe | 2 | 1.879 | 24.332 | 44.987 | 80.811 | 293 | 4.23 | 1.11 |
| Fe | 2 | 1.914 | 25.727 | 45.426 | 81.022 | 312 | 4.52 | 1.18 |
| Fe | 1 | 1.923 | 25.788 | 45.419 | 81.019 | 311 | 4.52 | 1.18 |
| Fe | 2 | 1.915 | 25.772 | 45.438 | 81.028 | 312 | 4.53 | 1.18 |
| Fe | 1 | 1.924 | 25.712 | 45.388 | 81.002 | 310 | 4.50 | 1.17 |
| Pd | 2 | 2.007 | 15.713 | 41.509 | 78.963 | 240 | 0.98 | 0.25 |
| Pd | 2 | 1.996 | 15.980 | 41.687 | 79.060 | 257 | 1.05 | 0.27 |
| Pd | 2 | 2.019 | 15.600 | 41.482 | 78.948 | 237 | 0.97 | 0.25 |
| Pd | 2 | 1.985 | 16.479 | 41.859 | 79.149 | 272 | 1.11 | 0.29 |

### Limits

As a test, six supercells were drawn from the harmonic phonons' own distribution of displacements, with zero-point motion. This is the rms force that the harmonic constants miss in them, as a share of the whole, at the first of 100, 300 and 600 K where it passes 40%. The test's supercell is smaller than the phonons', and has harmonic constants of its own. A large share need not shift an element's mean frequency much.

| T (K) | All atoms of S6 | O | F | Fe | Pd |
| --- | --- | --- | --- | --- | --- |
| 600 | 36% | 31% | 37% | 41% | 28% |

The motion is harmonic, so the peaks are symmetric. These values have no error bar of their own. The potential has no spins, so magnetic order, its heat capacity and its coupling to the lattice are left out. For Fe in S6 41% of the rms force isn't harmonic at 600 K, so that element's motion is rough from there. No separate long-range electric term is added to the phonons, so the splitting of longitudinal from transverse optical modes is missing at Γ and rough near it.

## Molecular dynamics of Fe5Pd4O2F14, polymorph S6

Classical molecular dynamics in a learned interatomic potential, by velocity Verlet with stochastic rescaling of the velocities and of the cell, which sample the constant-temperature, constant-pressure ensemble. It asks whether the structure survives heat, where it melts, and how its atoms move. The nuclei are classical, which overstates the heat capacity and the expansion of light or stiffly bound atoms near room temperature, and understates their motion. The potential has no explicit electrons or spins. The runs last tens of picoseconds in small boxes, so surviving them shows that nothing happens quickly, and says nothing of slow decomposition.

### The box

Relaxed again in the learned potential, the cell has 50 atoms, with a = 5.370, b = 5.463 and c = 27.459 Å, α = 86.8°, β = 88.8° and γ = 60.6°. Its volume is 14.015 Å³ per atom, 3.7% more than in r²SCAN+rVV10. This is the smallest cell with its shortest edges, and all directions below refer to it.

| Atom | Element | x | y | z |
| --- | --- | --- | --- | --- |
| 1 | O | 0.9875 | 0.2140 | 0.7968 |
| 2 | O | 0.0125 | 0.7860 | 0.2032 |
| 3 | O | 0.3421 | 0.1050 | 0.2947 |
| 4 | O | 0.6579 | 0.8950 | 0.7053 |
| 5 | F | 0.1080 | 0.7089 | 0.9771 |
| 6 | F | 0.6813 | 0.1233 | 0.4762 |
| 7 | F | 0.1597 | 0.6026 | 0.4630 |
| 8 | F | 0.2388 | 0.6342 | 0.6790 |
| 9 | F | 0.3860 | 0.7580 | 0.0527 |
| 10 | F | 0.0028 | 0.4890 | 0.9000 |
| 11 | F | 0.4908 | 0.1120 | 0.3874 |
| 12 | F | 0.9665 | 0.9556 | 0.6004 |
| 13 | F | 0.4185 | 0.2405 | 0.0378 |
| 14 | F | 0.6140 | 0.2420 | 0.9473 |
| 15 | F | 0.6914 | 0.5262 | 0.1778 |
| 16 | F | 0.5700 | 0.9717 | 0.8696 |
| 17 | F | 0.0335 | 0.0444 | 0.3996 |
| 18 | F | 0.5092 | 0.8880 | 0.6126 |
| 19 | F | 0.9972 | 0.5110 | 0.1000 |
| 20 | F | 0.6492 | 0.6384 | 0.4467 |
| 21 | F | 0.5815 | 0.7595 | 0.9622 |
| 22 | F | 0.8403 | 0.3974 | 0.5370 |
| 23 | F | 0.3508 | 0.3616 | 0.5533 |
| 24 | F | 0.9283 | 0.0322 | 0.1118 |
| 25 | F | 0.3187 | 0.8767 | 0.5238 |
| 26 | F | 0.8920 | 0.2911 | 0.0229 |
| 27 | F | 0.4300 | 0.0283 | 0.1304 |
| 28 | F | 0.3086 | 0.4738 | 0.8222 |
| 29 | F | 0.0100 | 0.3800 | 0.6300 |
| 30 | F | 0.9900 | 0.6200 | 0.3700 |
| 31 | F | 0.7612 | 0.3658 | 0.3210 |
| 32 | F | 0.0717 | 0.9678 | 0.8882 |
| 33 | Fe | 0.8186 | 0.7821 | 0.1465 |
| 34 | Fe | 0.1814 | 0.2179 | 0.8535 |
| 35 | Fe | 0.8658 | 0.7554 | 0.6472 |
| 36 | Fe | 0.1342 | 0.2446 | 0.3528 |
| 37 | Fe | 0.1713 | 0.1368 | 0.0742 |
| 38 | Fe | 0.5000 | 0.5000 | 0.5000 |
| 39 | Fe | 0.1760 | 0.1393 | 0.5743 |
| 40 | Fe | 0.8287 | 0.8632 | 0.9258 |
| 41 | Fe | 0.5000 | 0.5000 | 0.0000 |
| 42 | Fe | 0.8240 | 0.8607 | 0.4257 |
| 43 | Pd | 0.8087 | 0.0541 | 0.7535 |
| 44 | Pd | 0.1954 | 0.4442 | 0.2484 |
| 45 | Pd | 0.3075 | 0.0549 | 0.7480 |
| 46 | Pd | 0.7039 | 0.4464 | 0.2494 |
| 47 | Pd | 0.8046 | 0.5558 | 0.7516 |
| 48 | Pd | 0.1913 | 0.9459 | 0.2465 |
| 49 | Pd | 0.6925 | 0.9451 | 0.2520 |
| 50 | Pd | 0.2961 | 0.5536 | 0.7506 |

It was repeated 3×3×1 times, which gives 450 atoms and a box 14.0 Å wide at its narrowest. The time step was 2 fs, set by the lightest atom.

### Heating until it flows

Three independent runs began at 100 K and were heated at 20 K/ps at zero pressure, with the cell free to change size and shape. The first run's table has every element. Each row is a mean over 2 ps. An element's order is the projection of its 20 strongest Bragg amplitudes on those of the crystal at rest, Re Σ F(hkl) F₀(hkl)* / Σ |F₀(hkl)|². Vibration lowers it gently, and melting takes it to 0. Its move is the mean squared shift, in Å², of its atoms' mean positions since two rows before. The order counts as lost from where its mean over the atoms stays under 0.25, which sliding layers or turning groups can bring about too. The box flows from where every element's move stays over 1.5 Å².

| T (K) | Enthalpy (meV/atom) | V (Å³/atom) | O order | F order | Fe order | Pd order | Mean order | O move | F move | Fe move | Pd move |
| --- | --- | --- | --- | --- | --- | --- | --- | --- | --- | --- | --- |
| 120 | 0.0 | 14.070 | 0.99 | 0.98 | 0.99 | 0.99 | 0.99 | 0.00 | 0.00 | 0.00 | 0.00 |
| 160 | 9.5 | 14.090 | 0.99 | 0.98 | 0.99 | 0.99 | 0.98 | 0.00 | 0.00 | 0.00 | 0.00 |
| 200 | 20.2 | 14.127 | 0.99 | 0.98 | 0.99 | 0.99 | 0.98 | 0.00 | 0.00 | 0.00 | 0.00 |
| 240 | 29.6 | 14.180 | 0.99 | 0.98 | 0.98 | 0.98 | 0.98 | 0.00 | 0.00 | 0.00 | 0.00 |
| 280 | 42.4 | 14.224 | 0.98 | 0.98 | 0.98 | 0.98 | 0.98 | 0.00 | 0.00 | 0.00 | 0.00 |
| 320 | 53.3 | 14.304 | 0.97 | 0.96 | 0.98 | 0.97 | 0.97 | 0.00 | 0.00 | 0.00 | 0.00 |
| 360 | 63.0 | 14.363 | 0.97 | 0.97 | 0.97 | 0.97 | 0.97 | 0.00 | 0.00 | 0.00 | 0.00 |
| 400 | 74.5 | 14.341 | 0.97 | 0.96 | 0.97 | 0.97 | 0.96 | 0.00 | 0.00 | 0.00 | 0.00 |
| 440 | 82.4 | 14.384 | 0.97 | 0.95 | 0.97 | 0.96 | 0.96 | 0.00 | 0.00 | 0.00 | 0.00 |
| 480 | 95.1 | 14.457 | 0.96 | 0.95 | 0.97 | 0.96 | 0.95 | 0.00 | 0.00 | 0.00 | 0.00 |
| 520 | 106.9 | 14.488 | 0.96 | 0.95 | 0.96 | 0.96 | 0.95 | 0.00 | 0.00 | 0.00 | 0.00 |
| 560 | 118.5 | 14.379 | 0.95 | 0.90 | 0.96 | 0.95 | 0.92 | 0.00 | 0.03 | 0.00 | 0.00 |
| 600 | 130.4 | 14.564 | 0.93 | 0.87 | 0.95 | 0.91 | 0.90 | 0.01 | 0.05 | 0.00 | 0.01 |
| 640 | 137.0 | 14.633 | 0.89 | 0.80 | 0.94 | 0.86 | 0.84 | 0.03 | 0.11 | 0.01 | 0.03 |
| 680 | 148.7 | 14.637 | 0.91 | 0.78 | 0.93 | 0.88 | 0.84 | 0.01 | 0.06 | 0.01 | 0.01 |
| 720 | 157.4 | 14.626 | 0.93 | 0.87 | 0.95 | 0.92 | 0.90 | 0.01 | 0.07 | 0.01 | 0.01 |
| 760 | 173.1 | 14.654 | 0.94 | 0.88 | 0.94 | 0.94 | 0.91 | 0.02 | 0.16 | 0.02 | 0.02 |
| 800 | 182.7 | 14.848 | 0.91 | 0.84 | 0.93 | 0.92 | 0.88 | 0.02 | 0.06 | 0.01 | 0.01 |
| 840 | 194.9 | 14.915 | 0.90 | 0.82 | 0.92 | 0.90 | 0.86 | 0.01 | 0.06 | 0.00 | 0.01 |
| 880 | 206.9 | 14.824 | 0.90 | 0.79 | 0.92 | 0.89 | 0.84 | 0.00 | 0.01 | 0.00 | 0.00 |
| 920 | 212.9 | 14.812 | 0.89 | 0.77 | 0.91 | 0.88 | 0.83 | 0.01 | 0.04 | 0.00 | 0.00 |
| 960 | 229.3 | 14.871 | 0.89 | 0.83 | 0.93 | 0.89 | 0.86 | 0.00 | 0.02 | 0.00 | 0.00 |
| 1000 | 242.0 | 14.965 | 0.88 | 0.76 | 0.91 | 0.87 | 0.82 | 0.00 | 0.02 | 0.00 | 0.00 |
| 1040 | 245.8 | 14.853 | 0.88 | 0.74 | 0.92 | 0.85 | 0.81 | 0.01 | 0.03 | 0.00 | 0.01 |
| 1080 | 267.1 | 14.970 | 0.87 | 0.75 | 0.91 | 0.86 | 0.81 | 0.00 | 0.01 | 0.00 | 0.00 |
| 1120 | 270.8 | 14.911 | 0.86 | 0.73 | 0.91 | 0.87 | 0.80 | 0.01 | 0.02 | 0.00 | 0.01 |
| 1160 | 281.4 | 15.016 | 0.86 | 0.75 | 0.91 | 0.87 | 0.81 | 0.00 | 0.02 | 0.00 | 0.01 |
| 1200 | 298.5 | 15.114 | 0.86 | 0.76 | 0.91 | 0.87 | 0.81 | 0.01 | 0.02 | 0.00 | 0.01 |
| 1240 | 314.4 | 14.921 | 0.85 | 0.68 | 0.88 | 0.85 | 0.76 | 0.01 | 0.02 | 0.01 | 0.01 |
| 1280 | 336.9 | 15.008 | 0.85 | 0.67 | 0.87 | 0.82 | 0.75 | 0.01 | 0.03 | 0.01 | 0.02 |
| 1320 | 340.8 | 15.028 | 0.86 | 0.71 | 0.89 | 0.83 | 0.77 | 0.01 | 0.03 | 0.01 | 0.01 |
| 1360 | 351.2 | 14.975 | 0.85 | 0.67 | 0.87 | 0.84 | 0.75 | 0.02 | 0.04 | 0.01 | 0.03 |
| 1400 | 360.8 | 14.998 | 0.85 | 0.67 | 0.86 | 0.82 | 0.74 | 0.01 | 0.04 | 0.01 | 0.02 |
| 1440 | 381.5 | 14.954 | 0.81 | 0.63 | 0.85 | 0.78 | 0.71 | 0.01 | 0.14 | 0.02 | 0.04 |
| 1480 | 391.8 | 15.086 | 0.80 | 0.64 | 0.84 | 0.78 | 0.71 | 0.03 | 0.25 | 0.02 | 0.06 |
| 1520 | 418.5 | 15.066 | 0.78 | 0.57 | 0.78 | 0.73 | 0.65 | 0.05 | 0.18 | 0.06 | 0.11 |
| 1560 | 444.7 | 15.052 | 0.71 | 0.47 | 0.69 | 0.59 | 0.55 | 0.16 | 0.88 | 0.18 | 0.33 |
| 1600 | 480.6 | 14.837 | 0.50 | 0.34 | 0.53 | 0.29 | 0.39 | 0.62 | 2.22 | 0.74 | 1.11 |
| 1640 | 541.6 | 14.911 | 0.29 | 0.21 | 0.39 | 0.21 | 0.25 | 1.84 | 2.83 | 1.46 | 3.10 |
| 1680 | 574.1 | 15.080 | 0.15 | 0.08 | 0.17 | 0.12 | 0.11 | 3.51 | 6.54 | 2.62 | 5.90 |
| 1720 | 630.3 | 15.636 | 0.09 | 0.02 | 0.00 | 0.08 | 0.03 | 5.42 | 11.21 | 6.31 | 10.19 |
| 1760 | 649.6 | 16.092 | 0.05 | 0.02 | 0.00 | 0.04 | 0.02 | 9.34 | 15.39 | 9.93 | 13.40 |
| 1800 | 638.4 | 15.894 | 0.02 | 0.01 | 0.01 | 0.04 | 0.01 | 9.07 | 17.41 | 11.93 | 9.97 |
| 1840 | 684.7 | 16.570 | 0.03 | 0.01 | 0.00 | 0.06 | 0.02 | 10.62 | 20.12 | 11.18 | 10.67 |

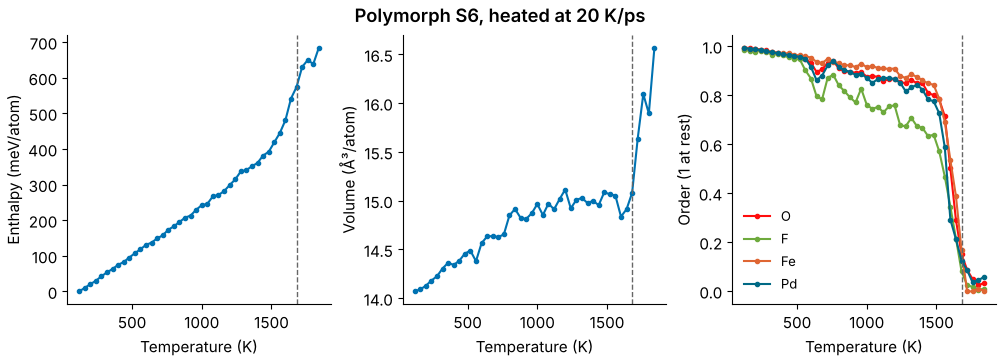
The enthalpy (from the first point), volume and each element's order as polymorph S6 is heated at 20 K/ps in the learned potential. The dashed line, at 1680 K, is where the order's mean over the atoms falls under 0.25 for good.

Heated at 20 K/ps, the crystal lost its order at about 1680 K and flowed from there. A perfect crystal with no surface superheats at this rate, so it would melt below where it flowed.

Another run, with the order's mean over the atoms, and the least move among the elements:

| T (K) | Enthalpy (meV/atom) | V (Å³/atom) | Mean order | Move |
| --- | --- | --- | --- | --- |
| 120 | 0.0 | 14.114 | 0.99 | 0.00 |
| 160 | 9.6 | 14.157 | 0.99 | 0.00 |
| 200 | 21.5 | 14.122 | 0.98 | 0.00 |
| 240 | 30.8 | 14.225 | 0.98 | 0.00 |
| 280 | 41.9 | 14.247 | 0.97 | 0.00 |
| 320 | 54.4 | 14.364 | 0.98 | 0.00 |
| 360 | 61.8 | 14.354 | 0.97 | 0.00 |
| 400 | 69.8 | 14.359 | 0.97 | 0.00 |
| 440 | 84.9 | 14.431 | 0.97 | 0.00 |
| 480 | 94.5 | 14.476 | 0.95 | 0.00 |
| 520 | 106.1 | 14.513 | 0.95 | 0.00 |
| 560 | 116.5 | 14.415 | 0.94 | 0.00 |
| 600 | 124.9 | 14.476 | 0.94 | 0.00 |
| 640 | 134.7 | 14.619 | 0.93 | 0.00 |
| 680 | 152.2 | 14.742 | 0.93 | 0.00 |
| 720 | 161.6 | 14.759 | 0.90 | 0.00 |
| 760 | 169.8 | 14.823 | 0.86 | 0.00 |
| 800 | 184.0 | 14.836 | 0.84 | 0.01 |
| 840 | 191.1 | 14.813 | 0.85 | 0.00 |
| 880 | 201.4 | 14.841 | 0.80 | 0.00 |
| 920 | 215.2 | 14.737 | 0.81 | 0.00 |
| 960 | 228.4 | 14.813 | 0.83 | 0.00 |
| 1000 | 244.5 | 14.880 | 0.82 | 0.00 |
| 1040 | 257.4 | 14.881 | 0.78 | 0.00 |
| 1080 | 260.6 | 14.950 | 0.79 | 0.00 |
| 1120 | 265.4 | 14.872 | 0.81 | 0.01 |
| 1160 | 286.1 | 14.981 | 0.78 | 0.00 |
| 1200 | 297.4 | 14.982 | 0.79 | 0.00 |
| 1240 | 314.5 | 15.043 | 0.80 | 0.00 |
| 1280 | 320.8 | 15.048 | 0.80 | 0.00 |
| 1320 | 335.5 | 15.100 | 0.78 | 0.01 |
| 1360 | 357.3 | 15.035 | 0.77 | 0.01 |
| 1400 | 370.1 | 15.020 | 0.73 | 0.01 |
| 1440 | 376.4 | 15.075 | 0.74 | 0.01 |
| 1480 | 398.3 | 14.954 | 0.68 | 0.04 |
| 1520 | 428.1 | 15.138 | 0.62 | 0.18 |
| 1560 | 442.3 | 14.945 | 0.58 | 0.12 |
| 1600 | 481.7 | 14.856 | 0.45 | 0.37 |
| 1640 | 529.5 | 14.915 | 0.25 | 1.27 |
| 1680 | 589.2 | 15.374 | 0.06 | 3.96 |
| 1720 | 622.2 | 15.793 | 0.02 | 6.89 |
| 1760 | 636.5 | 15.908 | 0.02 | 10.27 |
| 1800 | 632.3 | 15.794 | 0.02 | 9.40 |
| 1840 | 649.3 | 16.153 | 0.02 | 9.37 |

Another run, with the order's mean over the atoms, and the least move among the elements:

| T (K) | Enthalpy (meV/atom) | V (Å³/atom) | Mean order | Move |
| --- | --- | --- | --- | --- |
| 120 | 0.0 | 14.142 | 0.99 | 0.00 |
| 160 | 11.4 | 14.141 | 0.99 | 0.00 |
| 200 | 20.0 | 14.176 | 0.99 | 0.00 |
| 240 | 30.0 | 14.169 | 0.98 | 0.00 |
| 280 | 41.8 | 14.208 | 0.98 | 0.00 |
| 320 | 52.8 | 14.235 | 0.97 | 0.00 |
| 360 | 64.0 | 14.336 | 0.97 | 0.00 |
| 400 | 74.5 | 14.360 | 0.97 | 0.00 |
| 440 | 85.8 | 14.432 | 0.97 | 0.00 |
| 480 | 97.0 | 14.446 | 0.96 | 0.00 |
| 520 | 106.2 | 14.362 | 0.95 | 0.00 |
| 560 | 115.8 | 14.516 | 0.95 | 0.00 |
| 600 | 131.5 | 14.503 | 0.94 | 0.00 |
| 640 | 141.9 | 14.591 | 0.91 | 0.00 |
| 680 | 147.8 | 14.634 | 0.92 | 0.00 |
| 720 | 159.9 | 14.601 | 0.87 | 0.00 |
| 760 | 177.2 | 14.596 | 0.79 | 0.01 |
| 800 | 184.7 | 14.832 | 0.83 | 0.01 |
| 840 | 195.9 | 14.809 | 0.84 | 0.00 |
| 880 | 202.5 | 14.785 | 0.83 | 0.00 |
| 920 | 218.6 | 14.762 | 0.81 | 0.01 |
| 960 | 231.8 | 14.921 | 0.85 | 0.00 |
| 1000 | 242.4 | 14.924 | 0.84 | 0.01 |
| 1040 | 251.2 | 14.985 | 0.82 | 0.00 |
| 1080 | 257.0 | 14.971 | 0.79 | 0.00 |
| 1120 | 266.6 | 14.868 | 0.84 | 0.00 |
| 1160 | 287.7 | 14.834 | 0.81 | 0.01 |
| 1200 | 301.5 | 14.909 | 0.80 | 0.00 |
| 1240 | 304.6 | 14.906 | 0.78 | 0.01 |
| 1280 | 325.4 | 14.986 | 0.77 | 0.01 |
| 1320 | 324.9 | 15.032 | 0.81 | 0.01 |
| 1360 | 349.4 | 14.922 | 0.78 | 0.01 |
| 1400 | 357.5 | 14.999 | 0.78 | 0.00 |
| 1440 | 377.1 | 15.081 | 0.75 | 0.01 |
| 1480 | 396.4 | 15.142 | 0.71 | 0.02 |
| 1520 | 411.4 | 15.116 | 0.70 | 0.03 |
| 1560 | 453.3 | 15.046 | 0.57 | 0.09 |
| 1600 | 502.1 | 15.132 | 0.46 | 0.30 |
| 1640 | 533.8 | 14.997 | 0.26 | 0.75 |
| 1680 | 560.6 | 14.835 | 0.10 | 2.41 |
| 1720 | 608.8 | 15.346 | 0.03 | 5.19 |
| 1760 | 641.6 | 16.015 | 0.02 | 8.26 |
| 1800 | 650.2 | 16.159 | 0.03 | 11.63 |
| 1840 | 675.5 | 16.548 | 0.01 | 10.49 |

Read in the same way, the runs give:

| Run | Order lost (K) | Flows (K) |
| --- | --- | --- |
| 1 | 1680 | 1680 |
| 2 | 1680 | 1680 |
| 3 | 1680 | 1680 |

Over 3 independent heating runs the order was lost at 1680 ± 20 K. That error is the runs' scatter, and leaves out the potential's own. It is the standard error of the mean, or half the step between rows if that is larger.

### The crystal beside its own melt

A second copy of the box was melted, and cooled to 1160 K. That melt and the crystal were each followed there for 8 ps at zero pressure. The enthalpy is from the crystal at rest. Errors are from five blocks, and are doubled, since blocks so short are correlated.

|  | Enthalpy (meV/atom) | V (Å³/atom) |
| --- | --- | --- |
| Crystal | 319.7 ± 7.0 | 14.945 ± 0.100 |
| Melt | 416.0 ± 6.1 | 14.945 ± 0.078 |

So the heat of melting at that temperature is 416.0 − 319.7 = 96 ± 9 meV per atom, and the volume changes by 14.945/14.945 − 1 = 0%. A melt that is thick at that temperature may not have had time to settle, which those errors leave out.

A surface takes away the barrier to melting, so such a melt was stacked on a slab of the crystal 57.0 Å thick, cut across the c axis where that leaves the least dipole. That gave 1350 atoms, 86.9 Å long, with two interfaces of 237 Å². Copies settled for 4 ps at each temperature and then ran for 40 ps at zero pressure. Melting takes up heat and freezing gives it out, so the enthalpy shows which side grows. The table has it in meV per atom, from the mean of each run's first three values.

| Time (ps) | 940 K | 1060 K | 1180 K | 1290 K | 1410 K | 1530 K |
| --- | --- | --- | --- | --- | --- | --- |
| 1 | 4.2 | 2.8 | 1.4 | 2.1 | -5.1 | -7.5 |
| 3 | 0.8 | -2.9 | -1.4 | -1.0 | 0.3 | 0.5 |
| 5 | -5.0 | 0.0 | 0.1 | -1.1 | 4.8 | 7.0 |
| 7 | 0.8 | -4.2 | 1.0 | -2.7 | 15.0 | 20.2 |
| 9 | -3.5 | -3.2 | -1.2 | 8.8 | 3.3 | 25.6 |
| 11 | -7.4 | -5.7 | -10.2 | 10.0 | 5.5 | 32.3 |
| 13 | -10.3 | -11.0 | -8.5 | 4.7 | 12.7 | 37.5 |
| 15 | -7.6 | -10.7 | -6.2 | 0.3 | 21.5 | 31.9 |
| 17 | -7.3 | -7.1 | -3.1 | 0.5 | 25.0 | 32.8 |
| 19 | -10.2 | -14.3 | -7.6 | -1.1 | 23.7 | 49.3 |
| 21 | -9.3 | -11.9 | -6.5 | 6.4 | 29.7 | 40.9 |
| 23 | -9.8 | -16.8 | -13.3 | 5.4 | 32.3 | 46.7 |
| 25 | -9.4 | -11.3 | -14.2 | -3.6 | 48.4 | 46.7 |
| 27 | -9.2 | -12.3 | -10.3 | 0.9 | 50.6 | 58.1 |
| 29 | -9.7 | -7.7 | -12.2 | 4.0 | 53.9 | 54.9 |
| 31 | -13.4 | -10.5 | -17.7 | 11.2 | 46.3 | 62.3 |
| 33 | -15.2 | -12.8 | -16.7 | 8.4 | 32.5 | 52.3 |
| 35 | -14.3 | -11.6 | -17.1 | 11.2 | 38.3 | 47.8 |
| 37 | -14.2 | -8.0 | -14.8 | 20.3 | 46.4 | 35.2 |
| 39 | -13.0 | -8.6 | -8.7 | 12.7 | 45.6 | 43.3 |

The mean of the last three values, over the heat of melting of 96 meV per atom, is the run's rise, which is about the share of the box that melted between those times. It misses what melted sooner, so it can be small in a hot run whose slab has gone. Its error is from the scatter between successive values, taken 1.6 times since they are correlated. The table also gives the share of each element's atoms in the slab that ended within 1.5 Å of where they began, and the share of the melt's atoms within 0.7 Å of the crystal's lattice, carried on beyond its faces, at the start and at the end. A run melts if its rise is over 6% and over twice its error. If instead no element kept 30% of its places, its slab counts as gone, by melting while it settled, provided that a colder run melted. Otherwise it has only left its places, as sliding would do too. It grows if half the melt ends on the lattice, or if the enthalpy fell by 6% and the share on the lattice rose by 10 points, since a cold melt also gives out heat by relaxing.

| T (K) | Rise (%) | O kept (%) | F kept (%) | Fe kept (%) | Pd kept (%) | Melt on the lattice (%) | Verdict |
| --- | --- | --- | --- | --- | --- | --- | --- |
| 940 | -14 ± 3 | 100 | 95 | 97 | 100 | 8 to 9 | steady |
| 1060 | -10 ± 4 | 100 | 92 | 98 | 98 | 4 to 5 | steady |
| 1180 | -14 ± 4 | 81 | 88 | 94 | 78 | 3 to 5 | steady |
| 1290 | 15 ± 5 | 67 | 68 | 76 | 57 | 3 to 4 | melts |
| 1410 | 45 ± 7 | 11 | 8 | 16 | 3 | 4 to 3 | melts |
| 1530 | 44 ± 8 | 0 | 1 | 1 | 0 | 4 to 4 | melts |

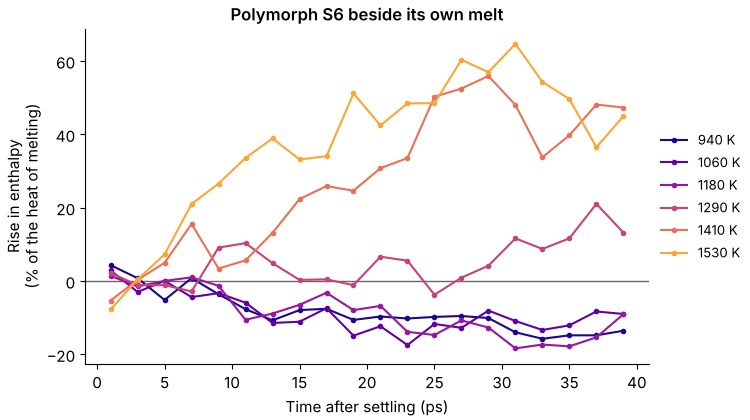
The enthalpy of a box of polymorph S6 and its melt against time, at 6 temperatures, from each run's start and as a share of the heat of melting. A rising line is melting, and a falling one is growth or a relaxing melt. A level line is a slab that neither melts nor grows, or one that has already gone.

Beside its own melt it melted from 1290 K, and at 1180 K did not clearly melt in 40 ps. It was never seen to grow, so the melting point may be well below 1290 K, and below runs in which the slab stood. A complex crystal grows far more slowly than it melts, and a slab this thin can melt a little below the bulk. This is melting to a liquid of the same composition, and a real sample may first split into other compounds, which takes longer than any of these runs.

### Runs at fixed temperatures

Independent runs began from the crystal at rest. Each settled for 10 ps and was measured for 20 ps at zero pressure, and then ran for 20 ps in its mean cell with a weak thermostat, so that the vibrations are undisturbed. The temperatures were chosen from the runs above. The enthalpy is measured from the crystal at rest, and errors are from five blocks.

| T set (K) | T found (K) | Enthalpy (meV/atom) | V (Å³/atom) | a (Å) | b (Å) | c (Å) | α (°) | β (°) | γ (°) |
| --- | --- | --- | --- | --- | --- | --- | --- | --- | --- |
| 300 | 301 | 78.8 ± 1.2 | 14.250 ± 0.009 | 5.384 ± 0.003 | 5.484 ± 0.004 | 27.730 ± 0.022 | 86.81 ± 0.08 | 88.80 ± 0.10 | 60.65 ± 0.03 |
| 525 | 525 | 139.8 ± 1.5 | 14.553 ± 0.018 | 5.392 ± 0.004 | 5.518 ± 0.008 | 28.002 ± 0.015 | 87.71 ± 0.10 | 89.45 ± 0.08 | 60.95 ± 0.03 |
| 750 | 749 | 201.9 ± 1.6 | 14.777 ± 0.014 | 5.408 ± 0.003 | 5.543 ± 0.007 | 28.260 ± 0.034 | 87.49 ± 0.26 | 89.90 ± 0.22 | 60.87 ± 0.11 |
| 950 | 949 | 257.8 ± 0.4 | 14.845 ± 0.024 | 5.412 ± 0.008 | 5.559 ± 0.010 | 28.278 ± 0.067 | 88.10 ± 0.16 | 89.86 ± 0.06 | 60.83 ± 0.22 |
| 1175 | 1179 | 324.8 ± 3.0 | 14.973 ± 0.010 | 5.429 ± 0.008 | 5.575 ± 0.004 | 28.360 ± 0.061 | 88.02 ± 0.15 | 90.27 ± 0.11 | 60.83 ± 0.08 |

A run that is still changing shows a drift. These are successive tenths of each measured stretch, as the enthalpy in meV per atom and V in Å³ per atom.

| Tenth | 300 K | 525 K | 750 K | 950 K | 1175 K |
| --- | --- | --- | --- | --- | --- |
| 1 | 81.5, 14.267 | 140.0, 14.614 | 199.1, 14.817 | 256.4, 14.918 | 330.2, 15.026 |
| 2 | 83.3, 14.281 | 139.4, 14.577 | 204.9, 14.791 | 261.8, 14.903 | 322.9, 14.924 |
| 3 | 79.0, 14.255 | 143.2, 14.599 | 204.7, 14.832 | 256.9, 14.783 | 323.1, 14.979 |
| 4 | 79.5, 14.236 | 146.7, 14.559 | 204.9, 14.674 | 259.1, 14.834 | 314.2, 14.967 |
| 5 | 77.2, 14.217 | 137.1, 14.443 | 204.3, 14.706 | 260.6, 14.845 | 321.4, 15.046 |
| 6 | 76.0, 14.224 | 135.9, 14.544 | 203.8, 14.799 | 254.7, 14.711 | 343.7, 14.971 |
| 7 | 81.8, 14.234 | 136.7, 14.561 | 194.5, 14.827 | 257.9, 14.822 | 329.9, 14.941 |
| 8 | 78.3, 14.269 | 137.3, 14.544 | 197.3, 14.804 | 256.8, 14.879 | 328.6, 14.968 |
| 9 | 74.7, 14.238 | 141.4, 14.602 | 208.2, 14.771 | 252.0, 14.891 | 319.5, 14.945 |
| 10 | 76.6, 14.274 | 140.0, 14.481 | 197.1, 14.750 | 262.1, 14.864 | 314.1, 14.962 |

Straight lines were put through the runs at 300, 525, 750, 950 and 1175 K. They take the two coldest runs, and further ones for as long as the framework stands, no element diffuses and the relaxed frame stays within 3 meV per atom of the coldest's (below). A line's slope is Σ (T − T̄) y / Σ (T − T̄)², where T is the temperature found and Σ (T − T̄)² = 475427 K². With y = ln V, the volume's expansion is 26.009/475427 = 55 ± 8 × 10⁻⁶/K. The same for a, b and c gives 9 ± 2, 19 ± 2 and 25 ± 5 × 10⁻⁶/K. With y the enthalpy in meV, the heat capacity is 133034/475427 = 0.2798 meV/K per atom, or 3.25 ± 0.04 k. The errors are from the blocks' errors, or from the points' scatter about the line where that is larger. These are means over that range with classical nuclei, and a classical harmonic crystal has exactly 3 k.

### Whether it survives

The last frame of each run was relaxed at 0 K, cell and all. A crystal that only vibrated returns to its starting energy, one that gathered defects ends above it, and an end below it is a lower structure or distortion that this box can hold. The framework counts as standing if the order's mean over the atoms is over 0.2 and some element's is over 0.3.

| T (K) | O order | F order | Fe order | Pd order | Mean order | Relaxed energy (meV/atom) | Relaxed V (Å³/atom) | Atoms off their sites |
| --- | --- | --- | --- | --- | --- | --- | --- | --- |
| 300 | 0.98 | 0.96 | 0.97 | 0.97 | 0.97 | 0.0 | 14.011 | 0 |
| 525 | 0.95 | 0.92 | 0.96 | 0.95 | 0.94 | 0.0 | 14.009 | 0 |
| 750 | 0.90 | 0.82 | 0.93 | 0.91 | 0.86 | 0.7 | 14.098 | 108 F |
| 950 | 0.89 | 0.79 | 0.92 | 0.89 | 0.84 | 1.5 | 14.214 | 156 F |
| 1175 | 0.85 | 0.71 | 0.89 | 0.85 | 0.78 | 0.7 | 14.099 | 108 F |

The framework stood for 50 ps at 300, 525, 750, 950 and 1175 K. Relaxed at 0 K, the last frame from 300 and 525 K returned to the starting structure. That from 950 K ended 1.5 meV per atom above the starting structure, with 156 atoms more than 0.7 Å from any starting site of their element, and 750 and 1175 K gave a higher state too. No element's own diffusion was resolved while the framework stood.

### Thermal motion

The atoms' paths were followed over the last 40 ps of each run.

The mean squared displacement of O, in Å²:

| Time (ps) | 300 K | 525 K | 750 K | 950 K | 1175 K |
| --- | --- | --- | --- | --- | --- |
| 0.05 | 0.022 | 0.039 | 0.058 | 0.081 | 0.105 |
| 0.10 | 0.039 | 0.067 | 0.096 | 0.127 | 0.160 |
| 0.15 | 0.043 | 0.076 | 0.113 | 0.154 | 0.198 |
| 0.25 | 0.059 | 0.103 | 0.151 | 0.201 | 0.248 |
| 0.45 | 0.053 | 0.092 | 0.140 | 0.187 | 0.238 |
| 0.75 | 0.049 | 0.086 | 0.124 | 0.164 | 0.210 |
| 1.35 | 0.040 | 0.077 | 0.120 | 0.157 | 0.197 |
| 2.30 | 0.049 | 0.090 | 0.138 | 0.172 | 0.220 |
| 4.00 | 0.047 | 0.086 | 0.132 | 0.165 | 0.210 |
| 6.00 | 0.049 | 0.088 | 0.126 | 0.166 | 0.209 |
| 8.00 | 0.052 | 0.086 | 0.131 | 0.171 | 0.203 |
| 10.00 | 0.046 | 0.087 | 0.133 | 0.173 | 0.236 |
| 12.00 | 0.045 | 0.087 | 0.125 | 0.166 | 0.217 |
| 14.00 | 0.050 | 0.080 | 0.131 | 0.179 | 0.226 |
| 16.00 | 0.049 | 0.072 | 0.122 | 0.166 | 0.215 |

The mean squared displacement of F, in Å²:

| Time (ps) | 300 K | 525 K | 750 K | 950 K | 1175 K |
| --- | --- | --- | --- | --- | --- |
| 0.05 | 0.055 | 0.095 | 0.139 | 0.180 | 0.223 |
| 0.10 | 0.101 | 0.181 | 0.269 | 0.349 | 0.435 |
| 0.15 | 0.106 | 0.199 | 0.305 | 0.402 | 0.505 |
| 0.25 | 0.104 | 0.208 | 0.337 | 0.446 | 0.555 |
| 0.45 | 0.090 | 0.182 | 0.315 | 0.412 | 0.523 |
| 0.75 | 0.094 | 0.189 | 0.323 | 0.421 | 0.533 |
| 1.35 | 0.086 | 0.184 | 0.331 | 0.408 | 0.482 |
| 2.30 | 0.091 | 0.196 | 0.347 | 0.426 | 0.528 |
| 4.00 | 0.090 | 0.200 | 0.358 | 0.416 | 0.500 |
| 6.00 | 0.090 | 0.204 | 0.366 | 0.438 | 0.534 |
| 8.00 | 0.092 | 0.194 | 0.357 | 0.426 | 0.504 |
| 10.00 | 0.085 | 0.200 | 0.350 | 0.422 | 0.536 |
| 12.00 | 0.091 | 0.200 | 0.356 | 0.439 | 0.534 |
| 14.00 | 0.090 | 0.193 | 0.353 | 0.420 | 0.522 |
| 16.00 | 0.092 | 0.203 | 0.345 | 0.420 | 0.505 |

The mean squared displacement of Fe, in Å²:

| Time (ps) | 300 K | 525 K | 750 K | 950 K | 1175 K |
| --- | --- | --- | --- | --- | --- |
| 0.05 | 0.019 | 0.034 | 0.049 | 0.064 | 0.080 |
| 0.10 | 0.034 | 0.057 | 0.083 | 0.112 | 0.143 |
| 0.15 | 0.042 | 0.073 | 0.105 | 0.142 | 0.180 |
| 0.25 | 0.048 | 0.085 | 0.123 | 0.166 | 0.210 |
| 0.45 | 0.038 | 0.068 | 0.104 | 0.141 | 0.196 |
| 0.75 | 0.041 | 0.076 | 0.109 | 0.145 | 0.203 |
| 1.35 | 0.034 | 0.063 | 0.091 | 0.125 | 0.161 |
| 2.30 | 0.038 | 0.071 | 0.107 | 0.139 | 0.193 |
| 4.00 | 0.037 | 0.067 | 0.103 | 0.132 | 0.172 |
| 6.00 | 0.039 | 0.070 | 0.102 | 0.150 | 0.193 |
| 8.00 | 0.038 | 0.065 | 0.105 | 0.140 | 0.179 |
| 10.00 | 0.034 | 0.071 | 0.100 | 0.143 | 0.190 |
| 12.00 | 0.039 | 0.068 | 0.101 | 0.146 | 0.186 |
| 14.00 | 0.039 | 0.064 | 0.108 | 0.140 | 0.173 |
| 16.00 | 0.040 | 0.068 | 0.103 | 0.136 | 0.181 |

The mean squared displacement of Pd, in Å²:

| Time (ps) | 300 K | 525 K | 750 K | 950 K | 1175 K |
| --- | --- | --- | --- | --- | --- |
| 0.05 | 0.014 | 0.025 | 0.035 | 0.046 | 0.057 |
| 0.10 | 0.036 | 0.062 | 0.090 | 0.121 | 0.153 |
| 0.15 | 0.046 | 0.082 | 0.122 | 0.165 | 0.215 |
| 0.25 | 0.048 | 0.087 | 0.135 | 0.187 | 0.251 |
| 0.45 | 0.052 | 0.086 | 0.131 | 0.182 | 0.246 |
| 0.75 | 0.047 | 0.082 | 0.115 | 0.155 | 0.211 |
| 1.35 | 0.035 | 0.068 | 0.107 | 0.146 | 0.200 |
| 2.30 | 0.042 | 0.082 | 0.125 | 0.164 | 0.227 |
| 4.00 | 0.041 | 0.078 | 0.121 | 0.160 | 0.220 |
| 6.00 | 0.044 | 0.080 | 0.111 | 0.163 | 0.215 |
| 8.00 | 0.044 | 0.074 | 0.119 | 0.155 | 0.213 |
| 10.00 | 0.041 | 0.075 | 0.119 | 0.163 | 0.243 |
| 12.00 | 0.039 | 0.075 | 0.114 | 0.156 | 0.234 |
| 14.00 | 0.041 | 0.072 | 0.118 | 0.162 | 0.214 |
| 16.00 | 0.041 | 0.071 | 0.117 | 0.160 | 0.215 |

U is the variance of an atom's position along one direction, for the atoms that kept to one site, with their mean position over each picosecond within 1 Å of it, and B = 8π²U is the thermal factor that diffraction would measure. Their errors are from the scatter among copies of one site, and from how far the run was off its temperature, and are doubled, since the copies don't move independently. The counts and the furthest move compare an atom's mean position in the last picosecond with that in the first, so they leave out vibration and fast turning. D is a sixth of the slope of the mean squared displacement, between a tenth and four tenths of the run. It is resolved if it's over three times its error, from resampling the atoms, and ten atoms went beyond 2 Å, or if it's over twice its error and five went beyond 6 Å. The element then diffuses if two went beyond 6 Å, and otherwise D is an upper limit. Short of that, it changes place if any atom went beyond 2 Å, and strays if over a quarter of its atoms didn't keep to one site. Otherwise it vibrates, off its site if half its atoms ended over 0.5 Å from any.

| T (K) | Element | Atoms | Kept one site | Median from a site (Å) | U (Å²) | B (Å²) | Over 2 Å | Over 6 Å | Furthest (Å) | D (cm²/s) | Verdict |
| --- | --- | --- | --- | --- | --- | --- | --- | --- | --- | --- | --- |
| 300 | O | 36 | 36 | 0.06 | 0.0079 ± 0.0001 | 0.62 ± 0.01 | 0 | 0 | 0.1 | not resolved | vibrates |
| 300 | F | 252 | 252 | 0.07 | 0.0150 ± 0.0001 | 1.19 ± 0.01 | 0 | 0 | 0.1 | not resolved | vibrates |
| 300 | Fe | 90 | 90 | 0.03 | 0.0063 ± 0.0001 | 0.50 ± 0.01 | 0 | 0 | 0.1 | not resolved | vibrates |
| 300 | Pd | 72 | 72 | 0.05 | 0.0070 ± 0.0001 | 0.55 ± 0.01 | 0 | 0 | 0.1 | not resolved | vibrates |
| 525 | O | 36 | 36 | 0.12 | 0.0142 ± 0.0003 | 1.12 ± 0.03 | 0 | 0 | 0.1 | not resolved | vibrates |
| 525 | F | 252 | 252 | 0.14 | 0.0334 ± 0.0005 | 2.63 ± 0.04 | 0 | 0 | 0.2 | not resolved | vibrates |
| 525 | Fe | 90 | 90 | 0.04 | 0.0115 ± 0.0001 | 0.91 ± 0.01 | 0 | 0 | 0.1 | not resolved | vibrates |
| 525 | Pd | 72 | 72 | 0.13 | 0.0127 ± 0.0002 | 1.00 ± 0.02 | 0 | 0 | 0.1 | not resolved | vibrates |
| 750 | O | 36 | 36 | 0.28 | 0.0217 ± 0.0004 | 1.71 ± 0.03 | 0 | 0 | 0.2 | not resolved | vibrates |
| 750 | F | 252 | 251 | 0.48 | 0.0585 ± 0.0003 | 4.62 ± 0.02 | 0 | 0 | 0.5 | not resolved | vibrates |
| 750 | Fe | 90 | 90 | 0.09 | 0.0172 ± 0.0001 | 1.35 ± 0.01 | 0 | 0 | 0.2 | not resolved | vibrates |
| 750 | Pd | 72 | 72 | 0.27 | 0.0197 ± 0.0003 | 1.56 ± 0.02 | 0 | 0 | 0.2 | not resolved | vibrates |
| 950 | O | 36 | 36 | 0.28 | 0.0279 ± 0.0005 | 2.21 ± 0.04 | 0 | 0 | 0.2 | not resolved | vibrates |
| 950 | F | 252 | 251 | 0.53 | 0.0702 ± 0.0004 | 5.54 ± 0.03 | 0 | 0 | 0.5 | not resolved | vibrates off its site |
| 950 | Fe | 90 | 90 | 0.07 | 0.0228 ± 0.0002 | 1.80 ± 0.02 | 0 | 0 | 0.2 | not resolved | vibrates |
| 950 | Pd | 72 | 72 | 0.28 | 0.0264 ± 0.0006 | 2.08 ± 0.05 | 0 | 0 | 0.4 | not resolved | vibrates |
| 1175 | O | 36 | 36 | 0.26 | 0.0359 ± 0.0009 | 2.84 ± 0.07 | 0 | 0 | 0.5 | not resolved | vibrates |
| 1175 | F | 252 | 244 | 0.43 | 0.0851 ± 0.0009 | 6.72 ± 0.07 | 1 | 0 | 2.5 | not resolved | changes place |
| 1175 | Fe | 90 | 90 | 0.09 | 0.0311 ± 0.0004 | 2.45 ± 0.03 | 0 | 0 | 0.6 | not resolved | vibrates |
| 1175 | Pd | 72 | 72 | 0.26 | 0.0366 ± 0.0013 | 2.89 ± 0.10 | 0 | 0 | 0.8 | not resolved | vibrates |

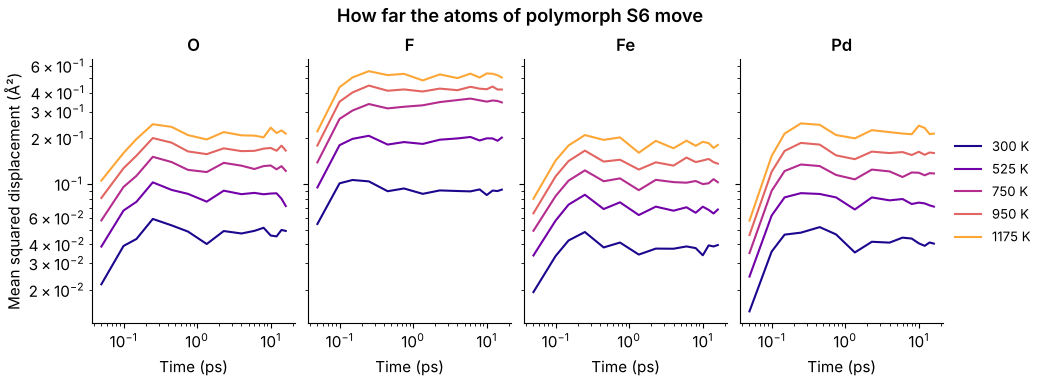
Each element's mean squared displacement against time in polymorph S6, with no defects put in. A level line is bounded motion, such as vibration or a group's turning, and one that keeps rising is hopping, diffusion or the sliding of layers or chains.

### Radial distributions

g(r) is the density of one element's atoms at a distance r from another's, over their mean density. It was gathered in the mean cell in steps of 0.05 Å, and is printed in steps of 0.1 Å from the first that isn't empty.

At 300 K:

| r (Å) | O–O | O–F | O–Fe | O–Pd | F–F | F–Fe | F–Pd | Fe–Fe | Fe–Pd | Pd–Pd |
| --- | --- | --- | --- | --- | --- | --- | --- | --- | --- | --- |
| 1.75 | 0 | 0 | 0.26 | 0 | 0 | 0.19 | 0 | 0 | 0 | 0 |
| 1.85 | 0 | 0 | 7.99 | 0.27 | 0 | 8.41 | 0.06 | 0 | 0 | 0 |
| 1.95 | 0 | 0 | 6.93 | 20.21 | 0 | 15.32 | 1.33 | 0 | 0 | 0 |
| 2.05 | 0 | 0 | 0.52 | 28.72 | 0 | 3.85 | 1.05 | 0 | 0 | 0 |
| 2.15 | 0 | 0 | 0 | 3.02 | 0 | 0.31 | 0.10 | 0 | 0 | 0 |
| 2.25 | 0 | 0 | 0 | 0.06 | 0 | 0.01 | 0 | 0 | 0 | 0 |
| 2.35 | 0 | 0 | 0 | 0 | 0.04 | 0 | 0 | 0 | 0 | 0 |
| 2.45 | 0 | 0.04 | 0 | 0 | 0.46 | 0 | 0 | 0 | 0 | 0.04 |
| 2.55 | 0 | 0.41 | 0 | 0 | 2.10 | 0 | 0 | 0 | 0 | 2.92 |
| 2.65 | 0 | 1.13 | 0 | 0 | 4.72 | 0 | 0 | 0 | 0 | 18.50 |
| 2.75 | 0 | 1.76 | 0 | 0 | 5.21 | 0 | 0 | 0 | 0.01 | 25.49 |
| 2.85 | 0 | 1.31 | 0 | 0 | 3.36 | 0 | 0.03 | 0 | 0.08 | 9.15 |
| 2.95 | 0 | 0.56 | 0 | 0.04 | 1.56 | 0 | 0.16 | 0 | 0.50 | 0.99 |
| 3.05 | 0 | 0.30 | 0 | 0.42 | 0.90 | 0 | 0.51 | 0 | 1.08 | 0.05 |
| 3.15 | 0 | 0.62 | 0 | 2.03 | 0.73 | 0 | 0.91 | 0 | 1.01 | 0.01 |
| 3.25 | 0 | 1.38 | 0 | 3.32 | 0.61 | 0.01 | 0.97 | 0 | 0.89 | 0 |
| 3.35 | 0 | 1.88 | 0 | 3.87 | 0.48 | 0.03 | 0.83 | 0 | 1.39 | 0 |
| 3.45 | 0 | 1.49 | 0 | 4.57 | 0.34 | 0.10 | 0.89 | 0.09 | 1.56 | 0 |
| 3.55 | 0 | 0.95 | 0 | 3.33 | 0.29 | 0.28 | 0.99 | 0.89 | 1.00 | 0 |
| 3.65 | 0 | 0.67 | 0 | 0.88 | 0.36 | 0.68 | 0.87 | 4.10 | 0.36 | 0 |
| 3.75 | 0 | 0.53 | 0 | 0.12 | 0.77 | 1.28 | 0.67 | 8.77 | 0.69 | 0 |
| 3.85 | 0.89 | 0.35 | 0 | 0.01 | 1.61 | 2.14 | 0.53 | 4.88 | 0.90 | 0 |
| 3.95 | 9.25 | 0.23 | 0.02 | 0.05 | 1.45 | 2.55 | 0.52 | 0.59 | 0.40 | 0 |
| 4.05 | 12.06 | 0.18 | 0.19 | 0.57 | 0.94 | 2.44 | 0.58 | 0.02 | 0.29 | 0 |
| 4.15 | 3.68 | 0.29 | 0.71 | 2.16 | 0.82 | 2.00 | 0.66 | 0 | 0.36 | 0 |
| 4.25 | 0.35 | 0.57 | 1.11 | 5.07 | 0.94 | 1.80 | 0.60 | 0 | 0.38 | 0 |
| 4.35 | 0.01 | 0.93 | 0.85 | 6.92 | 1.00 | 1.96 | 0.55 | 0 | 0.41 | 0.01 |
| 4.45 | 0 | 1.07 | 0.46 | 5.55 | 1.08 | 2.14 | 0.56 | 0 | 0.58 | 0.29 |
| 4.55 | 0 | 1.12 | 0.61 | 1.90 | 1.04 | 1.79 | 0.59 | 0 | 1.05 | 2.10 |
| 4.65 | 0 | 1.06 | 1.02 | 0.26 | 1.01 | 1.15 | 0.62 | 0 | 1.17 | 5.59 |
| 4.75 | 0 | 0.92 | 1.47 | 0.01 | 1.00 | 0.60 | 0.79 | 0.02 | 1.12 | 6.82 |
| 4.85 | 0 | 0.58 | 1.70 | 0 | 0.98 | 0.33 | 0.94 | 0.15 | 0.99 | 3.48 |
| 4.95 | 0 | 0.29 | 1.68 | 0 | 0.98 | 0.31 | 0.95 | 0.64 | 0.82 | 0.74 |
| 5.05 | 0.07 | 0.25 | 2.04 | 0 | 1.04 | 0.41 | 0.99 | 1.57 | 0.58 | 0.05 |
| 5.15 | 0.72 | 0.36 | 2.12 | 0 | 1.17 | 0.62 | 1.01 | 2.47 | 0.61 | 0.06 |
| 5.25 | 2.91 | 0.66 | 1.84 | 0 | 1.44 | 0.83 | 1.03 | 2.85 | 0.94 | 0.88 |
| 5.35 | 6.49 | 0.98 | 1.24 | 0.02 | 1.75 | 1.01 | 1.01 | 3.55 | 1.26 | 3.50 |
| 5.45 | 8.39 | 1.20 | 0.72 | 0.14 | 1.90 | 1.17 | 0.98 | 4.07 | 1.39 | 5.43 |
| 5.55 | 6.54 | 1.21 | 0.47 | 0.80 | 1.67 | 1.55 | 1.00 | 2.71 | 1.12 | 3.45 |
| 5.65 | 2.78 | 1.11 | 0.42 | 1.96 | 1.27 | 2.03 | 0.96 | 0.92 | 0.89 | 0.89 |
| 5.75 | 0.65 | 1.00 | 0.65 | 3.06 | 0.90 | 1.78 | 0.89 | 0.15 | 0.90 | 0.09 |
| 5.85 | 0.08 | 0.96 | 0.81 | 3.28 | 0.64 | 1.20 | 0.85 | 0.04 | 1.12 | 0 |
| 5.95 | 0.01 | 1.00 | 0.69 | 2.27 | 0.57 | 0.92 | 0.91 | 0.15 | 1.06 | 0 |

At 525 K:

| r (Å) | O–O | O–F | O–Fe | O–Pd | F–F | F–Fe | F–Pd | Fe–Fe | Fe–Pd | Pd–Pd |
| --- | --- | --- | --- | --- | --- | --- | --- | --- | --- | --- |
| 1.75 | 0 | 0 | 0.61 | 0 | 0 | 0.71 | 0 | 0 | 0 | 0 |
| 1.85 | 0 | 0 | 7.45 | 1.49 | 0 | 8.90 | 0.12 | 0 | 0 | 0 |
| 1.95 | 0 | 0 | 6.71 | 20.51 | 0 | 13.18 | 1.16 | 0 | 0 | 0 |
| 2.05 | 0 | 0 | 1.14 | 25.37 | 0 | 4.82 | 1.01 | 0 | 0 | 0 |
| 2.15 | 0 | 0 | 0.04 | 5.47 | 0 | 0.84 | 0.22 | 0 | 0 | 0 |
| 2.25 | 0 | 0 | 0.01 | 0.37 | 0.02 | 0.12 | 0.04 | 0 | 0 | 0 |
| 2.35 | 0 | 0.02 | 0 | 0.04 | 0.20 | 0.02 | 0 | 0 | 0 | 0 |
| 2.45 | 0 | 0.15 | 0 | 0.01 | 0.94 | 0 | 0 | 0 | 0 | 0.34 |
| 2.55 | 0 | 0.58 | 0 | 0 | 2.47 | 0 | 0 | 0 | 0 | 4.52 |
| 2.65 | 0 | 1.23 | 0 | 0 | 4.07 | 0 | 0.01 | 0 | 0 | 15.55 |
| 2.75 | 0 | 1.48 | 0 | 0 | 4.34 | 0 | 0.03 | 0 | 0.02 | 21.42 |
| 2.85 | 0 | 1.13 | 0 | 0.01 | 3.23 | 0 | 0.10 | 0 | 0.07 | 12.01 |
| 2.95 | 0 | 0.74 | 0 | 0.12 | 1.88 | 0 | 0.27 | 0 | 0.30 | 3.29 |
| 3.05 | 0 | 0.54 | 0 | 0.81 | 1.02 | 0 | 0.53 | 0 | 0.73 | 0.53 |
| 3.15 | 0 | 0.85 | 0 | 1.94 | 0.64 | 0 | 0.78 | 0 | 1.20 | 0.05 |
| 3.25 | 0 | 1.22 | 0 | 3.20 | 0.50 | 0.01 | 0.84 | 0 | 1.35 | 0 |
| 3.35 | 0 | 1.47 | 0 | 3.65 | 0.44 | 0.04 | 0.80 | 0.01 | 1.37 | 0 |
| 3.45 | 0 | 1.27 | 0 | 3.82 | 0.41 | 0.09 | 0.78 | 0.13 | 1.24 | 0 |
| 3.55 | 0 | 0.88 | 0 | 3.11 | 0.39 | 0.23 | 0.82 | 0.86 | 0.96 | 0 |
| 3.65 | 0 | 0.60 | 0 | 1.63 | 0.47 | 0.45 | 0.79 | 3.21 | 0.64 | 0 |
| 3.75 | 0.11 | 0.47 | 0 | 0.47 | 0.87 | 0.92 | 0.74 | 6.95 | 0.79 | 0 |
| 3.85 | 1.96 | 0.39 | 0 | 0.12 | 1.40 | 1.45 | 0.63 | 6.10 | 0.77 | 0 |
| 3.95 | 8.76 | 0.34 | 0.02 | 0.16 | 1.33 | 2.07 | 0.56 | 1.92 | 0.42 | 0 |
| 4.05 | 10.63 | 0.32 | 0.15 | 0.78 | 1.05 | 2.48 | 0.55 | 0.24 | 0.24 | 0 |
| 4.15 | 4.34 | 0.42 | 0.42 | 2.19 | 0.92 | 2.59 | 0.62 | 0.02 | 0.26 | 0 |
| 4.25 | 0.84 | 0.64 | 0.79 | 4.15 | 0.99 | 2.64 | 0.68 | 0 | 0.37 | 0 |
| 4.35 | 0.12 | 0.80 | 0.90 | 6.10 | 1.05 | 2.45 | 0.68 | 0 | 0.47 | 0.05 |
| 4.45 | 0.02 | 0.91 | 0.72 | 5.43 | 1.05 | 2.16 | 0.66 | 0 | 0.65 | 0.47 |
| 4.55 | 0 | 0.93 | 0.58 | 2.82 | 1.11 | 1.64 | 0.63 | 0 | 0.84 | 2.13 |
| 4.65 | 0 | 0.89 | 0.76 | 0.91 | 1.12 | 1.07 | 0.66 | 0.01 | 1.02 | 4.52 |
| 4.75 | 0 | 0.80 | 1.14 | 0.20 | 1.11 | 0.61 | 0.78 | 0.06 | 1.14 | 5.51 |
| 4.85 | 0.01 | 0.71 | 1.65 | 0.02 | 1.05 | 0.35 | 0.87 | 0.16 | 1.14 | 4.26 |
| 4.95 | 0.03 | 0.55 | 2.01 | 0 | 1.06 | 0.27 | 0.97 | 0.50 | 0.94 | 1.84 |
| 5.05 | 0.24 | 0.49 | 2.28 | 0 | 1.08 | 0.34 | 0.93 | 1.11 | 0.77 | 0.45 |
| 5.15 | 1.05 | 0.57 | 2.29 | 0 | 1.14 | 0.50 | 0.93 | 2.10 | 0.72 | 0.29 |
| 5.25 | 2.91 | 0.77 | 1.76 | 0.01 | 1.31 | 0.72 | 0.98 | 2.83 | 0.80 | 1.04 |
| 5.35 | 5.25 | 0.91 | 1.15 | 0.05 | 1.43 | 0.92 | 0.98 | 3.45 | 1.11 | 2.73 |
| 5.45 | 6.73 | 1.07 | 0.63 | 0.28 | 1.46 | 1.11 | 0.95 | 3.63 | 1.18 | 4.09 |
| 5.55 | 6.09 | 1.14 | 0.50 | 0.88 | 1.41 | 1.45 | 0.89 | 3.02 | 1.13 | 3.72 |
| 5.65 | 4.06 | 1.07 | 0.58 | 1.72 | 1.22 | 1.90 | 0.90 | 1.58 | 0.98 | 1.93 |
| 5.75 | 1.91 | 0.94 | 0.92 | 2.52 | 1.06 | 1.97 | 0.90 | 0.62 | 1.00 | 0.59 |
| 5.85 | 0.51 | 0.90 | 0.97 | 2.73 | 0.90 | 1.54 | 0.91 | 0.17 | 1.08 | 0.09 |
| 5.95 | 0.14 | 0.91 | 0.86 | 2.39 | 0.82 | 1.14 | 0.89 | 0.11 | 1.06 | 0.02 |

At 750 K:

| r (Å) | O–O | O–F | O–Fe | O–Pd | F–F | F–Fe | F–Pd | Fe–Fe | Fe–Pd | Pd–Pd |
| --- | --- | --- | --- | --- | --- | --- | --- | --- | --- | --- |
| 1.65 | 0 | 0 | 0 | 0 | 0 | 0.01 | 0 | 0 | 0 | 0 |
| 1.75 | 0 | 0 | 1.10 | 0.03 | 0 | 1.44 | 0 | 0 | 0 | 0 |
| 1.85 | 0 | 0 | 6.32 | 2.42 | 0 | 8.86 | 0.19 | 0 | 0 | 0 |
| 1.95 | 0 | 0 | 6.58 | 20.65 | 0 | 11.48 | 1.03 | 0 | 0 | 0 |
| 2.05 | 0 | 0 | 1.77 | 22.27 | 0 | 5.29 | 0.95 | 0 | 0 | 0 |
| 2.15 | 0 | 0 | 0.27 | 7.23 | 0.01 | 1.38 | 0.31 | 0 | 0 | 0 |
| 2.25 | 0 | 0.01 | 0.01 | 1.15 | 0.08 | 0.33 | 0.07 | 0 | 0 | 0 |
| 2.35 | 0 | 0.07 | 0 | 0.13 | 0.39 | 0.06 | 0.01 | 0 | 0 | 0.01 |
| 2.45 | 0 | 0.35 | 0 | 0.03 | 1.32 | 0.02 | 0.01 | 0 | 0 | 0.72 |
| 2.55 | 0 | 0.72 | 0 | 0 | 2.56 | 0 | 0 | 0 | 0 | 5.32 |
| 2.65 | 0 | 1.16 | 0 | 0 | 3.64 | 0 | 0.02 | 0 | 0 | 14.71 |
| 2.75 | 0 | 1.25 | 0 | 0 | 3.74 | 0 | 0.06 | 0 | 0.02 | 18.34 |
| 2.85 | 0 | 1.03 | 0 | 0.07 | 3.02 | 0 | 0.15 | 0 | 0.07 | 12.48 |
| 2.95 | 0 | 0.81 | 0 | 0.29 | 1.99 | 0 | 0.33 | 0 | 0.21 | 4.74 |
| 3.05 | 0 | 0.79 | 0 | 0.89 | 1.17 | 0 | 0.51 | 0 | 0.58 | 1.51 |
| 3.15 | 0 | 0.88 | 0 | 2.05 | 0.71 | 0 | 0.71 | 0 | 1.24 | 0.29 |
| 3.25 | 0 | 1.07 | 0 | 2.90 | 0.50 | 0.02 | 0.76 | 0 | 1.47 | 0.04 |
| 3.35 | 0 | 1.24 | 0 | 3.51 | 0.42 | 0.04 | 0.78 | 0.02 | 1.49 | 0.01 |
| 3.45 | 0 | 1.15 | 0 | 3.38 | 0.43 | 0.09 | 0.74 | 0.14 | 1.19 | 0 |
| 3.55 | 0 | 0.92 | 0 | 2.92 | 0.45 | 0.21 | 0.73 | 0.70 | 0.83 | 0 |
| 3.65 | 0 | 0.61 | 0 | 1.83 | 0.58 | 0.39 | 0.71 | 2.89 | 0.76 | 0 |
| 3.75 | 0.24 | 0.43 | 0 | 0.87 | 0.93 | 0.72 | 0.69 | 5.99 | 0.77 | 0 |
| 3.85 | 3.09 | 0.37 | 0.01 | 0.31 | 1.29 | 1.17 | 0.66 | 6.09 | 0.75 | 0 |
| 3.95 | 7.98 | 0.37 | 0.04 | 0.33 | 1.26 | 1.81 | 0.62 | 2.87 | 0.41 | 0 |
| 4.05 | 8.92 | 0.40 | 0.16 | 0.98 | 1.07 | 2.32 | 0.61 | 0.72 | 0.21 | 0 |
| 4.15 | 4.74 | 0.52 | 0.36 | 2.36 | 0.95 | 2.76 | 0.66 | 0.11 | 0.20 | 0 |
| 4.25 | 1.66 | 0.64 | 0.61 | 3.91 | 0.96 | 2.90 | 0.70 | 0.01 | 0.36 | 0.02 |
| 4.35 | 0.44 | 0.75 | 0.73 | 5.23 | 0.98 | 2.72 | 0.72 | 0 | 0.55 | 0.15 |
| 4.45 | 0.03 | 0.82 | 0.73 | 4.89 | 1.11 | 2.30 | 0.72 | 0 | 0.71 | 0.71 |
| 4.55 | 0.01 | 0.76 | 0.60 | 3.18 | 1.17 | 1.69 | 0.66 | 0 | 0.82 | 2.10 |
| 4.65 | 0.01 | 0.73 | 0.61 | 1.51 | 1.20 | 1.10 | 0.69 | 0.01 | 0.89 | 3.93 |
| 4.75 | 0 | 0.74 | 1.03 | 0.49 | 1.22 | 0.65 | 0.79 | 0.05 | 1.01 | 4.85 |
| 4.85 | 0.03 | 0.75 | 1.60 | 0.13 | 1.17 | 0.38 | 0.87 | 0.19 | 1.16 | 4.07 |
| 4.95 | 0.14 | 0.73 | 2.16 | 0.02 | 1.12 | 0.30 | 0.94 | 0.46 | 1.06 | 2.33 |
| 5.05 | 0.57 | 0.76 | 2.41 | 0 | 1.10 | 0.32 | 0.92 | 0.97 | 0.90 | 1.00 |
| 5.15 | 1.17 | 0.80 | 2.30 | 0 | 1.15 | 0.43 | 0.92 | 1.84 | 0.84 | 0.56 |
| 5.25 | 2.94 | 0.83 | 1.78 | 0.03 | 1.19 | 0.62 | 0.90 | 2.62 | 0.84 | 1.22 |
| 5.35 | 4.90 | 0.89 | 1.14 | 0.13 | 1.22 | 0.84 | 0.92 | 3.32 | 0.96 | 2.55 |
| 5.45 | 5.59 | 0.96 | 0.64 | 0.39 | 1.25 | 1.04 | 0.89 | 3.49 | 1.05 | 3.49 |
| 5.55 | 5.22 | 0.93 | 0.45 | 0.94 | 1.20 | 1.38 | 0.85 | 2.96 | 1.12 | 3.32 |
| 5.65 | 4.27 | 0.95 | 0.65 | 1.58 | 1.14 | 1.80 | 0.85 | 1.99 | 1.03 | 2.26 |
| 5.75 | 2.48 | 0.95 | 1.00 | 2.23 | 1.04 | 1.96 | 0.90 | 0.95 | 1.02 | 1.04 |
| 5.85 | 1.31 | 0.93 | 1.12 | 2.44 | 1.02 | 1.68 | 0.95 | 0.40 | 1.04 | 0.34 |
| 5.95 | 0.43 | 0.94 | 0.99 | 2.16 | 0.98 | 1.30 | 0.96 | 0.19 | 0.98 | 0.07 |

At 950 K:

| r (Å) | O–O | O–F | O–Fe | O–Pd | F–F | F–Fe | F–Pd | Fe–Fe | Fe–Pd | Pd–Pd |
| --- | --- | --- | --- | --- | --- | --- | --- | --- | --- | --- |
| 1.65 | 0 | 0 | 0.11 | 0 | 0 | 0.05 | 0 | 0 | 0 | 0 |
| 1.75 | 0 | 0 | 1.69 | 0.13 | 0 | 1.89 | 0 | 0 | 0 | 0 |
| 1.85 | 0 | 0 | 5.96 | 4.06 | 0 | 8.55 | 0.19 | 0 | 0 | 0 |
| 1.95 | 0 | 0 | 5.63 | 18.30 | 0 | 10.16 | 0.90 | 0 | 0 | 0 |
| 2.05 | 0 | 0 | 2.19 | 19.98 | 0 | 5.41 | 0.90 | 0 | 0 | 0 |
| 2.15 | 0 | 0 | 0.40 | 8.38 | 0.03 | 1.88 | 0.38 | 0 | 0 | 0 |
| 2.25 | 0 | 0.02 | 0.12 | 2.13 | 0.16 | 0.56 | 0.10 | 0 | 0 | 0 |
| 2.35 | 0 | 0.09 | 0.02 | 0.49 | 0.61 | 0.19 | 0.05 | 0 | 0 | 0.12 |
| 2.45 | 0 | 0.36 | 0.01 | 0.12 | 1.54 | 0.05 | 0.02 | 0 | 0 | 1.40 |
| 2.55 | 0 | 0.74 | 0 | 0.04 | 2.47 | 0.02 | 0.02 | 0 | 0 | 6.03 |
| 2.65 | 0 | 1.14 | 0 | 0.02 | 3.20 | 0.01 | 0.04 | 0 | 0 | 13.54 |
| 2.75 | 0 | 1.16 | 0 | 0.03 | 3.35 | 0.01 | 0.11 | 0 | 0.05 | 16.32 |
| 2.85 | 0 | 1.13 | 0 | 0.13 | 2.82 | 0.01 | 0.22 | 0 | 0.12 | 11.69 |
| 2.95 | 0 | 0.87 | 0 | 0.40 | 2.05 | 0 | 0.38 | 0 | 0.27 | 6.06 |
| 3.05 | 0 | 0.92 | 0 | 0.99 | 1.36 | 0.01 | 0.50 | 0 | 0.57 | 2.20 |
| 3.15 | 0 | 0.92 | 0 | 1.95 | 0.89 | 0.02 | 0.65 | 0 | 0.95 | 0.55 |
| 3.25 | 0 | 1.09 | 0 | 2.85 | 0.59 | 0.03 | 0.71 | 0.02 | 1.32 | 0.19 |
| 3.35 | 0 | 1.12 | 0 | 3.26 | 0.50 | 0.06 | 0.70 | 0.07 | 1.44 | 0.04 |
| 3.45 | 0 | 0.98 | 0 | 3.27 | 0.46 | 0.13 | 0.74 | 0.27 | 1.11 | 0.01 |
| 3.55 | 0 | 0.80 | 0 | 2.72 | 0.48 | 0.26 | 0.73 | 0.97 | 0.97 | 0 |
| 3.65 | 0.02 | 0.64 | 0 | 1.75 | 0.64 | 0.50 | 0.71 | 3.07 | 0.86 | 0 |
| 3.75 | 0.52 | 0.50 | 0 | 1.11 | 0.91 | 0.82 | 0.68 | 5.26 | 0.85 | 0 |
| 3.85 | 3.13 | 0.42 | 0.02 | 0.65 | 1.20 | 1.24 | 0.67 | 5.31 | 0.76 | 0 |
| 3.95 | 7.03 | 0.40 | 0.05 | 0.58 | 1.20 | 1.77 | 0.62 | 3.06 | 0.47 | 0 |
| 4.05 | 8.31 | 0.44 | 0.15 | 1.15 | 1.07 | 2.26 | 0.65 | 1.18 | 0.28 | 0 |
| 4.15 | 4.68 | 0.54 | 0.32 | 2.25 | 1.01 | 2.54 | 0.66 | 0.28 | 0.27 | 0.01 |
| 4.25 | 2.13 | 0.61 | 0.60 | 3.85 | 0.96 | 2.62 | 0.69 | 0.07 | 0.36 | 0.07 |
| 4.35 | 0.71 | 0.71 | 0.70 | 4.51 | 1.01 | 2.56 | 0.73 | 0.02 | 0.47 | 0.23 |
| 4.45 | 0.31 | 0.72 | 0.74 | 4.32 | 1.11 | 2.19 | 0.70 | 0.01 | 0.67 | 0.89 |
| 4.55 | 0.12 | 0.74 | 0.72 | 3.24 | 1.14 | 1.71 | 0.73 | 0.01 | 0.76 | 2.24 |
| 4.65 | 0.07 | 0.78 | 0.75 | 1.86 | 1.17 | 1.22 | 0.79 | 0.05 | 0.92 | 3.47 |
| 4.75 | 0.05 | 0.75 | 1.12 | 0.86 | 1.16 | 0.80 | 0.81 | 0.11 | 1.08 | 4.24 |
| 4.85 | 0.15 | 0.78 | 1.43 | 0.28 | 1.15 | 0.51 | 0.85 | 0.27 | 1.06 | 3.80 |
| 4.95 | 0.33 | 0.79 | 1.91 | 0.08 | 1.14 | 0.39 | 0.91 | 0.57 | 1.00 | 2.60 |
| 5.05 | 0.71 | 0.80 | 2.08 | 0.03 | 1.14 | 0.40 | 0.90 | 1.09 | 0.91 | 1.35 |
| 5.15 | 1.73 | 0.85 | 2.22 | 0.03 | 1.15 | 0.49 | 0.89 | 1.72 | 0.85 | 0.96 |
| 5.25 | 2.73 | 0.89 | 1.76 | 0.08 | 1.18 | 0.65 | 0.92 | 2.48 | 0.85 | 1.37 |
| 5.35 | 4.29 | 0.89 | 1.34 | 0.22 | 1.20 | 0.81 | 0.88 | 3.08 | 0.97 | 2.32 |
| 5.45 | 4.84 | 0.94 | 0.87 | 0.48 | 1.19 | 1.05 | 0.87 | 3.20 | 0.97 | 3.08 |
| 5.55 | 4.96 | 0.94 | 0.71 | 0.90 | 1.16 | 1.37 | 0.85 | 2.71 | 1.06 | 3.07 |
| 5.65 | 3.75 | 0.95 | 0.73 | 1.52 | 1.11 | 1.63 | 0.87 | 2.05 | 1.04 | 2.26 |
| 5.75 | 2.84 | 0.93 | 0.89 | 1.98 | 1.06 | 1.77 | 0.87 | 1.20 | 1.03 | 1.27 |
| 5.85 | 1.67 | 0.89 | 1.01 | 2.16 | 1.04 | 1.63 | 0.92 | 0.56 | 1.03 | 0.56 |
| 5.95 | 0.72 | 0.88 | 0.90 | 2.08 | 1.00 | 1.29 | 0.94 | 0.31 | 0.97 | 0.18 |

At 1175 K:

| r (Å) | O–O | O–F | O–Fe | O–Pd | F–F | F–Fe | F–Pd | Fe–Fe | Fe–Pd | Pd–Pd |
| --- | --- | --- | --- | --- | --- | --- | --- | --- | --- | --- |
| 1.65 | 0 | 0 | 0.15 | 0 | 0 | 0.11 | 0 | 0 | 0 | 0 |
| 1.75 | 0 | 0 | 1.86 | 0.16 | 0 | 2.46 | 0.01 | 0 | 0 | 0 |
| 1.85 | 0 | 0 | 6.04 | 4.74 | 0 | 8.15 | 0.27 | 0 | 0 | 0 |
| 1.95 | 0 | 0 | 5.01 | 16.45 | 0 | 9.04 | 0.83 | 0 | 0 | 0 |
| 2.05 | 0 | 0 | 2.25 | 18.81 | 0.01 | 5.40 | 0.74 | 0 | 0 | 0 |
| 2.15 | 0 | 0 | 0.70 | 8.93 | 0.05 | 2.24 | 0.43 | 0 | 0 | 0 |
| 2.25 | 0 | 0.03 | 0.18 | 3.11 | 0.24 | 0.81 | 0.15 | 0 | 0 | 0.02 |
| 2.35 | 0 | 0.14 | 0.03 | 0.88 | 0.74 | 0.31 | 0.08 | 0 | 0 | 0.21 |
| 2.45 | 0 | 0.40 | 0.01 | 0.24 | 1.56 | 0.12 | 0.05 | 0 | 0 | 1.85 |
| 2.55 | 0 | 0.78 | 0 | 0.06 | 2.41 | 0.06 | 0.05 | 0 | 0.01 | 6.67 |
| 2.65 | 0 | 1.06 | 0 | 0.06 | 2.90 | 0.02 | 0.09 | 0 | 0.02 | 12.48 |
| 2.75 | 0 | 1.07 | 0 | 0.12 | 3.14 | 0.02 | 0.15 | 0 | 0.05 | 13.77 |
| 2.85 | 0 | 1.10 | 0 | 0.25 | 2.70 | 0.02 | 0.25 | 0 | 0.14 | 11.60 |
| 2.95 | 0 | 0.97 | 0 | 0.58 | 2.08 | 0.01 | 0.37 | 0 | 0.25 | 6.47 |
| 3.05 | 0 | 0.90 | 0 | 1.13 | 1.47 | 0.01 | 0.48 | 0 | 0.58 | 2.92 |
| 3.15 | 0 | 0.97 | 0 | 1.95 | 1.05 | 0.02 | 0.59 | 0 | 0.89 | 1.28 |
| 3.25 | 0 | 1.02 | 0 | 2.64 | 0.68 | 0.05 | 0.67 | 0.03 | 1.24 | 0.55 |
| 3.35 | 0 | 1.04 | 0 | 2.80 | 0.55 | 0.09 | 0.74 | 0.09 | 1.26 | 0.15 |
| 3.45 | 0 | 0.96 | 0 | 3.10 | 0.49 | 0.17 | 0.71 | 0.32 | 1.14 | 0.07 |
| 3.55 | 0 | 0.81 | 0.01 | 2.62 | 0.52 | 0.32 | 0.68 | 1.22 | 1.04 | 0.02 |
| 3.65 | 0.10 | 0.65 | 0 | 1.85 | 0.68 | 0.56 | 0.70 | 2.99 | 0.98 | 0 |
| 3.75 | 0.95 | 0.49 | 0.01 | 1.25 | 0.92 | 0.85 | 0.67 | 4.68 | 0.89 | 0.01 |
| 3.85 | 3.24 | 0.46 | 0.02 | 0.88 | 1.12 | 1.26 | 0.67 | 4.84 | 0.72 | 0 |
| 3.95 | 6.36 | 0.42 | 0.08 | 0.92 | 1.15 | 1.68 | 0.64 | 3.34 | 0.50 | 0.01 |
| 4.05 | 7.05 | 0.48 | 0.17 | 1.38 | 1.07 | 2.11 | 0.64 | 1.42 | 0.35 | 0.01 |
| 4.15 | 5.18 | 0.55 | 0.26 | 2.39 | 1.02 | 2.38 | 0.67 | 0.50 | 0.30 | 0.02 |
| 4.25 | 2.34 | 0.61 | 0.54 | 3.30 | 0.97 | 2.53 | 0.67 | 0.15 | 0.38 | 0.16 |
| 4.35 | 1.17 | 0.63 | 0.66 | 3.95 | 1.04 | 2.44 | 0.72 | 0.04 | 0.50 | 0.37 |
| 4.45 | 0.33 | 0.72 | 0.68 | 3.91 | 1.06 | 2.14 | 0.73 | 0.03 | 0.66 | 1.05 |
| 4.55 | 0.19 | 0.75 | 0.70 | 3.20 | 1.12 | 1.74 | 0.77 | 0.03 | 0.79 | 2.01 |
| 4.65 | 0.17 | 0.74 | 0.80 | 2.10 | 1.15 | 1.30 | 0.79 | 0.05 | 0.89 | 3.19 |
| 4.75 | 0.11 | 0.76 | 0.98 | 1.12 | 1.15 | 0.93 | 0.83 | 0.14 | 0.97 | 3.76 |
| 4.85 | 0.22 | 0.79 | 1.37 | 0.52 | 1.17 | 0.64 | 0.87 | 0.30 | 1.03 | 3.39 |
| 4.95 | 0.47 | 0.80 | 1.84 | 0.22 | 1.17 | 0.48 | 0.89 | 0.66 | 0.98 | 2.58 |
| 5.05 | 1.00 | 0.83 | 2.10 | 0.11 | 1.13 | 0.46 | 0.89 | 1.10 | 0.90 | 1.89 |
| 5.15 | 1.74 | 0.87 | 2.09 | 0.07 | 1.16 | 0.50 | 0.86 | 1.70 | 0.93 | 1.37 |
| 5.25 | 2.77 | 0.91 | 1.90 | 0.11 | 1.17 | 0.64 | 0.88 | 2.28 | 0.89 | 1.62 |
| 5.35 | 3.50 | 0.91 | 1.39 | 0.27 | 1.18 | 0.81 | 0.87 | 2.82 | 0.89 | 2.25 |
| 5.45 | 4.36 | 0.94 | 0.99 | 0.55 | 1.20 | 1.03 | 0.86 | 2.91 | 0.98 | 2.69 |
| 5.55 | 4.53 | 0.92 | 0.83 | 0.89 | 1.15 | 1.30 | 0.85 | 2.76 | 0.96 | 2.64 |
| 5.65 | 4.04 | 0.91 | 0.81 | 1.46 | 1.12 | 1.54 | 0.85 | 2.02 | 1.04 | 2.19 |
| 5.75 | 2.77 | 0.91 | 0.89 | 1.71 | 1.06 | 1.66 | 0.89 | 1.39 | 1.02 | 1.44 |
| 5.85 | 1.90 | 0.87 | 0.89 | 2.00 | 1.04 | 1.56 | 0.90 | 0.80 | 1.05 | 0.85 |
| 5.95 | 1.14 | 0.88 | 0.96 | 2.02 | 1.02 | 1.31 | 0.95 | 0.48 | 0.96 | 0.38 |

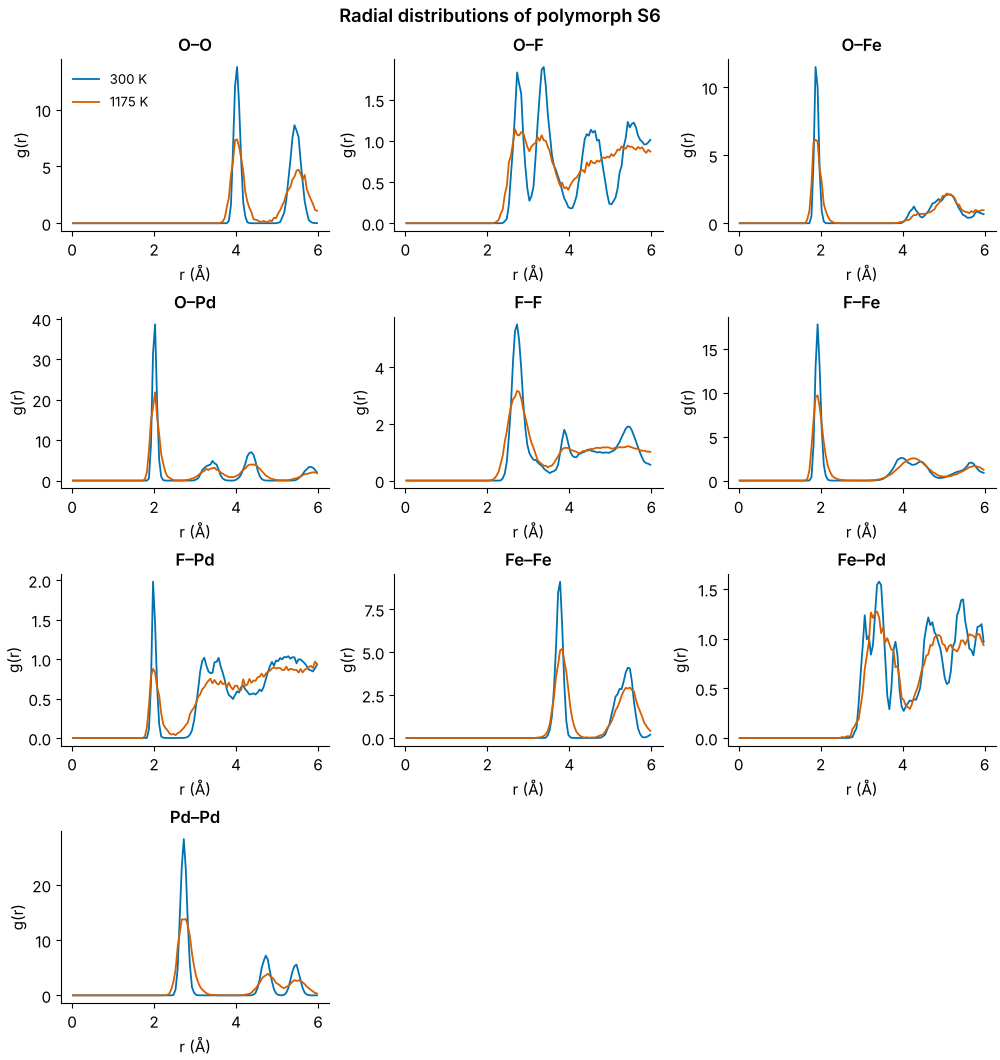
The radial distribution of each pair of elements in polymorph S6, at 300 and 1175 K.

The number of neighbours is the integral of 4πr²ρ g(r) out to the minimum after the first peak, on the finer steps. A peak under 0.8 doesn't count, and a pair is left out unless g(r), smoothed, then falls to under 1 and under 0.6 of the peak within the range gathered.

| T (K) | Pair | Peak (Å) | Height | Minimum (Å) | Of the second round the first | Of the first round the second |
| --- | --- | --- | --- | --- | --- | --- |
| 300 | O–O | 4.03 | 13.7 | 4.50 | 3.00 | 3.00 |
| 525 | O–O | 4.03 | 11.7 | 4.60 | 3.00 | 3.00 |
| 750 | O–O | 4.03 | 9.7 | 4.75 | 3.00 | 3.00 |
| 950 | O–O | 4.03 | 9.1 | 4.75 | 3.00 | 3.00 |
| 1175 | O–O | 4.03 | 7.4 | 4.70 | 2.99 | 2.99 |
| 300 | O–F | 2.73 | 1.8 | 3.05 | 2.02 | 0.29 |
| 525 | O–F | 2.73 | 1.6 | 3.05 | 2.06 | 0.29 |
| 950 | O–F | 2.73 | 1.2 | 3.95 | 6.12 | 0.87 |
| 1175 | O–F | 2.68 | 1.1 | 3.95 | 6.07 | 0.87 |
| 300 | O–Fe | 1.88 | 11.5 | 2.25 | 1.00 | 0.40 |
| 525 | O–Fe | 1.88 | 9.3 | 2.40 | 1.00 | 0.40 |
| 750 | O–Fe | 1.93 | 7.8 | 2.45 | 1.00 | 0.40 |
| 950 | O–Fe | 1.88 | 7.2 | 2.60 | 1.00 | 0.40 |
| 1175 | O–Fe | 1.88 | 6.1 | 2.60 | 1.00 | 0.40 |
| 300 | O–Pd | 2.02 | 38.6 | 2.45 | 3.00 | 1.50 |
| 525 | O–Pd | 2.02 | 31.0 | 2.60 | 3.00 | 1.50 |
| 750 | O–Pd | 2.02 | 25.9 | 2.65 | 3.00 | 1.50 |
| 950 | O–Pd | 1.98 | 22.0 | 2.70 | 3.00 | 1.50 |
| 1175 | O–Pd | 2.02 | 21.8 | 2.65 | 2.98 | 1.49 |
| 300 | F–F | 2.73 | 5.5 | 3.55 | 8.05 | 8.05 |
| 525 | F–F | 2.73 | 4.5 | 3.55 | 7.76 | 7.76 |
| 750 | F–F | 2.73 | 3.8 | 3.45 | 7.30 | 7.30 |
| 950 | F–F | 2.73 | 3.4 | 3.50 | 7.44 | 7.44 |
| 1175 | F–F | 2.73 | 3.2 | 3.50 | 7.43 | 7.43 |
| 300 | F–Fe | 1.93 | 17.8 | 2.50 | 1.86 | 5.20 |
| 525 | F–Fe | 1.93 | 14.8 | 2.65 | 1.86 | 5.20 |
| 750 | F–Fe | 1.93 | 12.7 | 2.75 | 1.86 | 5.20 |
| 950 | F–Fe | 1.93 | 11.1 | 3.00 | 1.86 | 5.20 |
| 1175 | F–Fe | 1.93 | 9.7 | 3.00 | 1.86 | 5.20 |
| 300 | F–Pd | 1.98 | 2.0 | 2.40 | 0.14 | 0.50 |
| 525 | F–Pd | 1.98 | 1.5 | 2.50 | 0.14 | 0.50 |
| 750 | F–Pd | 1.98 | 1.3 | 2.55 | 0.14 | 0.50 |
| 950 | F–Pd | 2.02 | 1.0 | 2.55 | 0.14 | 0.50 |
| 300 | Fe–Fe | 3.78 | 9.1 | 4.20 | 4.80 | 4.80 |
| 525 | Fe–Fe | 3.78 | 7.8 | 4.30 | 4.80 | 4.80 |
| 750 | Fe–Fe | 3.83 | 6.7 | 4.50 | 4.80 | 4.80 |
| 950 | Fe–Fe | 3.83 | 5.8 | 4.50 | 4.80 | 4.80 |
| 1175 | Fe–Fe | 3.83 | 5.2 | 4.50 | 4.80 | 4.80 |
| 300 | Fe–Pd | 3.43 | 1.6 | 3.70 | 1.21 | 1.52 |
| 525 | Fe–Pd | 3.33 | 1.5 | 4.10 | 1.66 | 2.07 |
| 750 | Fe–Pd | 3.33 | 1.6 | 4.15 | 1.64 | 2.05 |
| 950 | Fe–Pd | 3.38 | 1.5 | 4.15 | 1.66 | 2.08 |
| 1175 | Fe–Pd | 3.38 | 1.3 | 4.15 | 1.67 | 2.09 |
| 300 | Pd–Pd | 2.73 | 28.3 | 3.35 | 6.00 | 6.00 |
| 525 | Pd–Pd | 2.73 | 22.4 | 3.50 | 6.00 | 6.00 |
| 750 | Pd–Pd | 2.73 | 18.7 | 3.55 | 6.00 | 6.00 |
| 950 | Pd–Pd | 2.73 | 16.7 | 3.90 | 6.00 | 6.00 |
| 1175 | Pd–Pd | 2.78 | 13.8 | 3.90 | 6.00 | 6.00 |

### Vibrational spectra

Each element's spectrum is the power of the Fourier transform of its velocities, in overlapping windows of 4 ps, with the frequencies corrected for the time step. For comparison the 1350 harmonic modes of the same box were found at 0 K by finite displacements, up to 19.7 THz, and none is imaginary beyond 0.3i THz. The difference between the two is from expansion and anharmonic motion.

The spectrum of O in 1/THz, smoothed by a Gaussian of σ = 0.30 THz, up to 22.2 THz and without the empty rows:

| THz | Harmonic | 300 K | 525 K | 750 K | 950 K | 1175 K |
| --- | --- | --- | --- | --- | --- | --- |
| 0.25 | 0.001 | 0.001 | 0.001 | 0.001 | 0.001 | 0.001 |
| 0.75 | 0.003 | 0.004 | 0.003 | 0.003 | 0.004 | 0.004 |
| 1.25 | 0.010 | 0.013 | 0.010 | 0.013 | 0.013 | 0.012 |
| 1.75 | 0.021 | 0.021 | 0.019 | 0.021 | 0.021 | 0.018 |
| 2.25 | 0.016 | 0.018 | 0.017 | 0.017 | 0.018 | 0.020 |
| 2.75 | 0.016 | 0.018 | 0.017 | 0.018 | 0.018 | 0.022 |
| 3.25 | 0.017 | 0.020 | 0.020 | 0.020 | 0.020 | 0.023 |
| 3.75 | 0.020 | 0.020 | 0.018 | 0.016 | 0.016 | 0.018 |
| 4.25 | 0.013 | 0.012 | 0.012 | 0.012 | 0.014 | 0.015 |
| 4.75 | 0.010 | 0.010 | 0.011 | 0.011 | 0.013 | 0.014 |
| 5.25 | 0.009 | 0.010 | 0.010 | 0.011 | 0.012 | 0.015 |
| 5.75 | 0.010 | 0.010 | 0.012 | 0.012 | 0.013 | 0.016 |
| 6.25 | 0.012 | 0.012 | 0.012 | 0.012 | 0.013 | 0.016 |
| 6.75 | 0.011 | 0.012 | 0.011 | 0.012 | 0.013 | 0.016 |
| 7.25 | 0.010 | 0.011 | 0.011 | 0.012 | 0.014 | 0.016 |
| 7.75 | 0.010 | 0.010 | 0.011 | 0.012 | 0.014 | 0.016 |
| 8.25 | 0.008 | 0.009 | 0.010 | 0.010 | 0.014 | 0.017 |
| 8.75 | 0.007 | 0.008 | 0.009 | 0.010 | 0.014 | 0.018 |
| 9.25 | 0.005 | 0.007 | 0.009 | 0.011 | 0.016 | 0.021 |
| 9.75 | 0.003 | 0.007 | 0.010 | 0.013 | 0.020 | 0.026 |
| 10.25 | 0.006 | 0.008 | 0.010 | 0.016 | 0.024 | 0.034 |
| 10.75 | 0.004 | 0.008 | 0.013 | 0.021 | 0.035 | 0.046 |
| 11.25 | 0.003 | 0.010 | 0.019 | 0.032 | 0.054 | 0.068 |
| 11.75 | 0.002 | 0.017 | 0.036 | 0.063 | 0.087 | 0.098 |
| 12.25 | 0.008 | 0.069 | 0.103 | 0.134 | 0.131 | 0.122 |
| 12.75 | 0.113 | 0.224 | 0.201 | 0.176 | 0.143 | 0.131 |
| 13.25 | 0.303 | 0.216 | 0.164 | 0.135 | 0.132 | 0.129 |
| 13.75 | 0.154 | 0.093 | 0.104 | 0.121 | 0.136 | 0.131 |
| 14.25 | 0.060 | 0.124 | 0.154 | 0.165 | 0.144 | 0.125 |
| 14.75 | 0.188 | 0.203 | 0.185 | 0.159 | 0.114 | 0.097 |
| 15.25 | 0.257 | 0.137 | 0.111 | 0.092 | 0.075 | 0.068 |
| 15.75 | 0.096 | 0.047 | 0.048 | 0.052 | 0.051 | 0.055 |
| 16.25 | 0.009 | 0.021 | 0.029 | 0.037 | 0.042 | 0.048 |
| 16.75 | 0.000 | 0.017 | 0.025 | 0.036 | 0.045 | 0.048 |
| 17.25 | 0.001 | 0.022 | 0.034 | 0.045 | 0.056 | 0.057 |
| 17.75 | 0.004 | 0.044 | 0.059 | 0.062 | 0.072 | 0.064 |
| 18.25 | 0.015 | 0.106 | 0.106 | 0.084 | 0.077 | 0.063 |
| 18.75 | 0.113 | 0.167 | 0.129 | 0.087 | 0.068 | 0.054 |
| 19.25 | 0.291 | 0.115 | 0.082 | 0.063 | 0.049 | 0.041 |
| 19.75 | 0.150 | 0.041 | 0.038 | 0.038 | 0.032 | 0.030 |
| 20.25 | 0.012 | 0.018 | 0.022 | 0.024 | 0.023 | 0.023 |
| 20.75 | 0.000 | 0.011 | 0.016 | 0.017 | 0.018 | 0.019 |
| 21.25 | 0.000 | 0.008 | 0.012 | 0.014 | 0.015 | 0.016 |
| 21.75 | 0.000 | 0.006 | 0.009 | 0.011 | 0.012 | 0.013 |
| 22.25 | 0.000 | 0.005 | 0.007 | 0.008 | 0.010 | 0.012 |

The spectrum of F in 1/THz, smoothed by a Gaussian of σ = 0.30 THz, up to 22.2 THz and without the empty rows:

| THz | Harmonic | 300 K | 525 K | 750 K | 950 K | 1175 K |
| --- | --- | --- | --- | --- | --- | --- |
| 0.25 | 0.001 | 0.001 | 0.001 | 0.003 | 0.003 | 0.003 |
| 0.75 | 0.003 | 0.005 | 0.006 | 0.010 | 0.011 | 0.011 |
| 1.25 | 0.010 | 0.013 | 0.018 | 0.027 | 0.028 | 0.026 |
| 1.75 | 0.029 | 0.032 | 0.040 | 0.048 | 0.050 | 0.049 |
| 2.25 | 0.047 | 0.056 | 0.061 | 0.065 | 0.070 | 0.070 |
| 2.75 | 0.072 | 0.076 | 0.080 | 0.083 | 0.085 | 0.088 |
| 3.25 | 0.085 | 0.081 | 0.083 | 0.084 | 0.087 | 0.088 |
| 3.75 | 0.087 | 0.086 | 0.087 | 0.084 | 0.088 | 0.090 |
| 4.25 | 0.096 | 0.094 | 0.093 | 0.088 | 0.094 | 0.093 |
| 4.75 | 0.093 | 0.095 | 0.094 | 0.095 | 0.099 | 0.099 |
| 5.25 | 0.102 | 0.103 | 0.105 | 0.103 | 0.104 | 0.105 |
| 5.75 | 0.109 | 0.109 | 0.110 | 0.106 | 0.106 | 0.107 |
| 6.25 | 0.115 | 0.113 | 0.108 | 0.105 | 0.105 | 0.104 |
| 6.75 | 0.111 | 0.107 | 0.106 | 0.105 | 0.102 | 0.100 |
| 7.25 | 0.092 | 0.094 | 0.096 | 0.099 | 0.092 | 0.092 |
| 7.75 | 0.072 | 0.073 | 0.076 | 0.079 | 0.077 | 0.077 |
| 8.25 | 0.055 | 0.066 | 0.062 | 0.061 | 0.061 | 0.062 |
| 8.75 | 0.062 | 0.055 | 0.048 | 0.046 | 0.047 | 0.048 |
| 9.25 | 0.036 | 0.036 | 0.038 | 0.037 | 0.037 | 0.039 |
| 9.75 | 0.025 | 0.035 | 0.034 | 0.032 | 0.032 | 0.034 |
| 10.25 | 0.039 | 0.033 | 0.029 | 0.027 | 0.028 | 0.031 |
| 10.75 | 0.031 | 0.023 | 0.023 | 0.025 | 0.027 | 0.030 |
| 11.25 | 0.021 | 0.019 | 0.023 | 0.025 | 0.028 | 0.031 |
| 11.75 | 0.013 | 0.020 | 0.025 | 0.027 | 0.031 | 0.032 |
| 12.25 | 0.010 | 0.026 | 0.030 | 0.031 | 0.035 | 0.034 |
| 12.75 | 0.028 | 0.035 | 0.037 | 0.036 | 0.038 | 0.037 |
| 13.25 | 0.050 | 0.045 | 0.045 | 0.043 | 0.041 | 0.040 |
| 13.75 | 0.056 | 0.055 | 0.051 | 0.048 | 0.043 | 0.040 |
| 14.25 | 0.062 | 0.064 | 0.055 | 0.049 | 0.043 | 0.040 |
| 14.75 | 0.071 | 0.069 | 0.057 | 0.047 | 0.042 | 0.038 |
| 15.25 | 0.088 | 0.066 | 0.053 | 0.043 | 0.039 | 0.034 |
| 15.75 | 0.077 | 0.040 | 0.037 | 0.035 | 0.032 | 0.030 |
| 16.25 | 0.017 | 0.017 | 0.023 | 0.026 | 0.027 | 0.026 |
| 16.75 | 0.001 | 0.014 | 0.020 | 0.024 | 0.024 | 0.024 |
| 17.25 | 0.006 | 0.023 | 0.023 | 0.025 | 0.023 | 0.022 |
| 17.75 | 0.030 | 0.031 | 0.025 | 0.025 | 0.021 | 0.020 |
| 18.25 | 0.046 | 0.031 | 0.024 | 0.022 | 0.019 | 0.018 |
| 18.75 | 0.038 | 0.021 | 0.019 | 0.018 | 0.015 | 0.015 |
| 19.25 | 0.010 | 0.011 | 0.013 | 0.014 | 0.012 | 0.012 |
| 19.75 | 0.002 | 0.006 | 0.008 | 0.010 | 0.009 | 0.009 |
| 20.25 | 0.000 | 0.004 | 0.005 | 0.007 | 0.007 | 0.007 |
| 20.75 | 0.000 | 0.003 | 0.004 | 0.005 | 0.006 | 0.006 |
| 21.25 | 0.000 | 0.002 | 0.003 | 0.004 | 0.005 | 0.005 |
| 21.75 | 0.000 | 0.002 | 0.003 | 0.003 | 0.004 | 0.004 |
| 22.25 | 0.000 | 0.001 | 0.002 | 0.003 | 0.003 | 0.003 |

The spectrum of Fe in 1/THz, smoothed by a Gaussian of σ = 0.30 THz, up to 22.2 THz and without the empty rows:

| THz | Harmonic | 300 K | 525 K | 750 K | 950 K | 1175 K |
| --- | --- | --- | --- | --- | --- | --- |
| 0.25 | 0.004 | 0.002 | 0.002 | 0.002 | 0.003 | 0.004 |
| 0.75 | 0.007 | 0.012 | 0.009 | 0.010 | 0.013 | 0.014 |
| 1.25 | 0.022 | 0.027 | 0.024 | 0.031 | 0.033 | 0.031 |
| 1.75 | 0.059 | 0.056 | 0.057 | 0.061 | 0.064 | 0.059 |
| 2.25 | 0.079 | 0.075 | 0.073 | 0.071 | 0.077 | 0.074 |
| 2.75 | 0.083 | 0.082 | 0.074 | 0.076 | 0.082 | 0.083 |
| 3.25 | 0.076 | 0.072 | 0.069 | 0.072 | 0.076 | 0.081 |
| 3.75 | 0.062 | 0.065 | 0.066 | 0.066 | 0.074 | 0.078 |
| 4.25 | 0.070 | 0.071 | 0.070 | 0.068 | 0.075 | 0.077 |
| 4.75 | 0.069 | 0.073 | 0.072 | 0.073 | 0.078 | 0.082 |
| 5.25 | 0.079 | 0.081 | 0.082 | 0.083 | 0.087 | 0.093 |
| 5.75 | 0.092 | 0.094 | 0.094 | 0.094 | 0.096 | 0.098 |
| 6.25 | 0.100 | 0.102 | 0.098 | 0.100 | 0.101 | 0.102 |
| 6.75 | 0.090 | 0.092 | 0.095 | 0.103 | 0.099 | 0.101 |
| 7.25 | 0.065 | 0.077 | 0.085 | 0.094 | 0.093 | 0.096 |
| 7.75 | 0.055 | 0.066 | 0.077 | 0.084 | 0.087 | 0.089 |
| 8.25 | 0.053 | 0.070 | 0.079 | 0.082 | 0.083 | 0.083 |
| 8.75 | 0.070 | 0.073 | 0.079 | 0.083 | 0.082 | 0.080 |
| 9.25 | 0.061 | 0.068 | 0.083 | 0.091 | 0.085 | 0.083 |
| 9.75 | 0.057 | 0.086 | 0.098 | 0.097 | 0.086 | 0.083 |
| 10.25 | 0.101 | 0.103 | 0.107 | 0.096 | 0.081 | 0.077 |
| 10.75 | 0.113 | 0.106 | 0.099 | 0.083 | 0.072 | 0.064 |
| 11.25 | 0.126 | 0.095 | 0.080 | 0.065 | 0.058 | 0.053 |
| 11.75 | 0.105 | 0.069 | 0.055 | 0.045 | 0.044 | 0.041 |
| 12.25 | 0.064 | 0.036 | 0.033 | 0.031 | 0.032 | 0.032 |
| 12.75 | 0.011 | 0.022 | 0.025 | 0.025 | 0.027 | 0.027 |
| 13.25 | 0.016 | 0.023 | 0.023 | 0.023 | 0.024 | 0.024 |
| 13.75 | 0.024 | 0.025 | 0.022 | 0.022 | 0.021 | 0.022 |
| 14.25 | 0.027 | 0.026 | 0.022 | 0.021 | 0.020 | 0.020 |
| 14.75 | 0.026 | 0.028 | 0.023 | 0.021 | 0.020 | 0.018 |
| 15.25 | 0.036 | 0.028 | 0.023 | 0.019 | 0.018 | 0.016 |
| 15.75 | 0.032 | 0.017 | 0.016 | 0.015 | 0.015 | 0.014 |
| 16.25 | 0.007 | 0.008 | 0.010 | 0.012 | 0.012 | 0.013 |
| 16.75 | 0.000 | 0.006 | 0.009 | 0.010 | 0.011 | 0.011 |
| 17.25 | 0.003 | 0.009 | 0.009 | 0.010 | 0.010 | 0.010 |
| 17.75 | 0.012 | 0.012 | 0.010 | 0.010 | 0.009 | 0.009 |
| 18.25 | 0.015 | 0.012 | 0.010 | 0.009 | 0.008 | 0.008 |
| 18.75 | 0.013 | 0.010 | 0.009 | 0.008 | 0.007 | 0.007 |
| 19.25 | 0.008 | 0.006 | 0.006 | 0.006 | 0.006 | 0.006 |
| 19.75 | 0.003 | 0.003 | 0.004 | 0.004 | 0.004 | 0.005 |
| 20.25 | 0.000 | 0.002 | 0.003 | 0.003 | 0.003 | 0.004 |
| 20.75 | 0.000 | 0.001 | 0.002 | 0.003 | 0.003 | 0.003 |
| 21.25 | 0.000 | 0.001 | 0.002 | 0.002 | 0.002 | 0.003 |
| 21.75 | 0.000 | 0.001 | 0.001 | 0.002 | 0.002 | 0.002 |
| 22.25 | 0.000 | 0.001 | 0.001 | 0.001 | 0.002 | 0.002 |

The spectrum of Pd in 1/THz, smoothed by a Gaussian of σ = 0.30 THz, up to 22.2 THz and without the empty rows:

| THz | Harmonic | 300 K | 525 K | 750 K | 950 K | 1175 K |
| --- | --- | --- | --- | --- | --- | --- |
| 0.25 | 0.008 | 0.004 | 0.004 | 0.004 | 0.006 | 0.008 |
| 0.75 | 0.017 | 0.027 | 0.018 | 0.020 | 0.030 | 0.037 |
| 1.25 | 0.060 | 0.073 | 0.060 | 0.082 | 0.089 | 0.092 |
| 1.75 | 0.113 | 0.114 | 0.114 | 0.132 | 0.134 | 0.137 |
| 2.25 | 0.091 | 0.100 | 0.112 | 0.123 | 0.144 | 0.174 |
| 2.75 | 0.120 | 0.149 | 0.173 | 0.202 | 0.223 | 0.247 |
| 3.25 | 0.238 | 0.267 | 0.272 | 0.267 | 0.247 | 0.233 |
| 3.75 | 0.258 | 0.234 | 0.208 | 0.182 | 0.168 | 0.163 |
| 4.25 | 0.142 | 0.136 | 0.142 | 0.135 | 0.141 | 0.135 |
| 4.75 | 0.123 | 0.121 | 0.130 | 0.118 | 0.124 | 0.116 |
| 5.25 | 0.103 | 0.100 | 0.105 | 0.102 | 0.107 | 0.113 |
| 5.75 | 0.096 | 0.099 | 0.112 | 0.112 | 0.112 | 0.116 |
| 6.25 | 0.112 | 0.115 | 0.126 | 0.120 | 0.114 | 0.105 |
| 6.75 | 0.126 | 0.124 | 0.113 | 0.107 | 0.091 | 0.076 |
| 7.25 | 0.116 | 0.098 | 0.080 | 0.074 | 0.060 | 0.050 |
| 7.75 | 0.081 | 0.061 | 0.050 | 0.043 | 0.038 | 0.031 |
| 8.25 | 0.041 | 0.032 | 0.027 | 0.023 | 0.022 | 0.020 |
| 8.75 | 0.016 | 0.015 | 0.014 | 0.012 | 0.013 | 0.013 |
| 9.25 | 0.007 | 0.007 | 0.008 | 0.008 | 0.009 | 0.009 |
| 9.75 | 0.003 | 0.005 | 0.006 | 0.006 | 0.007 | 0.008 |
| 10.25 | 0.004 | 0.004 | 0.004 | 0.005 | 0.006 | 0.007 |
| 10.75 | 0.003 | 0.003 | 0.003 | 0.004 | 0.006 | 0.006 |
| 11.25 | 0.001 | 0.002 | 0.003 | 0.004 | 0.006 | 0.007 |
| 11.75 | 0.000 | 0.002 | 0.004 | 0.006 | 0.008 | 0.008 |
| 12.25 | 0.000 | 0.004 | 0.007 | 0.010 | 0.011 | 0.010 |
| 12.75 | 0.005 | 0.013 | 0.015 | 0.014 | 0.012 | 0.011 |
| 13.25 | 0.018 | 0.015 | 0.015 | 0.013 | 0.012 | 0.011 |
| 13.75 | 0.013 | 0.010 | 0.013 | 0.013 | 0.012 | 0.011 |
| 14.25 | 0.008 | 0.015 | 0.017 | 0.015 | 0.011 | 0.010 |
| 14.75 | 0.022 | 0.020 | 0.016 | 0.013 | 0.009 | 0.008 |
| 15.25 | 0.027 | 0.012 | 0.009 | 0.008 | 0.006 | 0.005 |
| 15.75 | 0.013 | 0.004 | 0.004 | 0.004 | 0.004 | 0.004 |
| 16.25 | 0.002 | 0.002 | 0.002 | 0.002 | 0.003 | 0.003 |
| 16.75 | 0.000 | 0.001 | 0.001 | 0.002 | 0.002 | 0.002 |
| 17.25 | 0.000 | 0.001 | 0.001 | 0.002 | 0.002 | 0.002 |
| 17.75 | 0.000 | 0.001 | 0.001 | 0.002 | 0.002 | 0.002 |
| 18.25 | 0.000 | 0.002 | 0.002 | 0.002 | 0.002 | 0.002 |
| 18.75 | 0.001 | 0.003 | 0.002 | 0.002 | 0.002 | 0.001 |
| 19.25 | 0.004 | 0.002 | 0.002 | 0.001 | 0.001 | 0.001 |
| 19.75 | 0.003 | 0.001 | 0.001 | 0.001 | 0.001 | 0.001 |
| 20.25 | 0.000 | 0.000 | 0.000 | 0.001 | 0.001 | 0.001 |
| 20.75 | 0.000 | 0.000 | 0.000 | 0.000 | 0.000 | 0.001 |

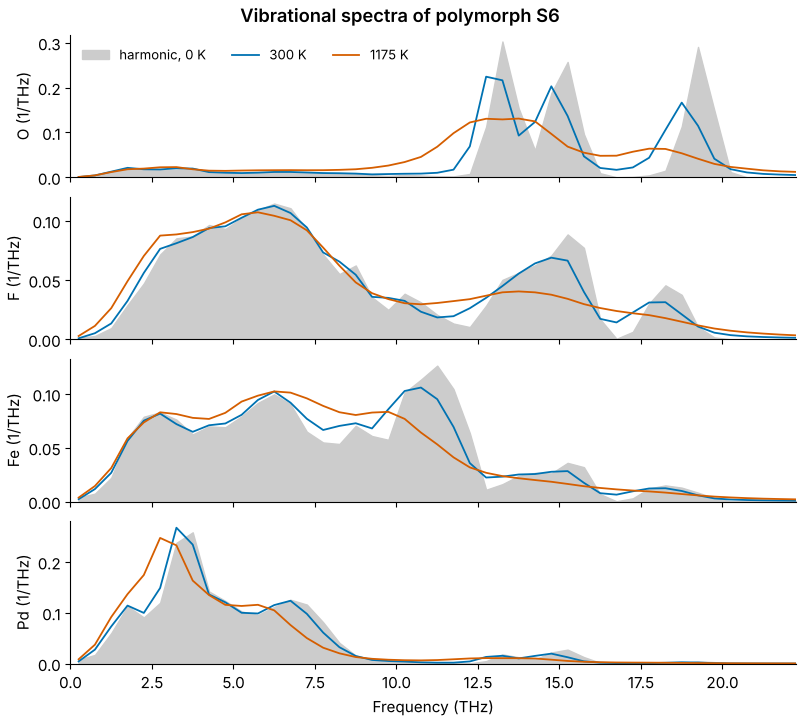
Each element's vibrational spectrum in polymorph S6, from its velocities at 300 and 1175 K, over the harmonic spectrum of the same box at 0 K (grey). Each curve has an area of 1.

Each element's mean frequency is the first moment of its spectrum before smoothing, from 0.2 THz to a quarter above the highest harmonic mode. Broad tails count in it, so it can rise while the peaks fall. The table has it in THz, with the error from the scatter between parts of the run, and its change from the harmonic one.

| Element | Harmonic | 300 K | 525 K | 750 K | 950 K | 1175 K |
| --- | --- | --- | --- | --- | --- | --- |
| O | 14.64 | 14.21 ± 0.06 (−2.9%) | 14.15 ± 0.06 (−3.3%) | 13.92 ± 0.06 (−4.9%) | 13.66 ± 0.03 (−6.7%) | 13.40 ± 0.03 (−8.5%) |
| F | 8.75 | 8.61 ± 0.04 (−1.5%) | 8.48 ± 0.02 (−3.1%) | 8.39 ± 0.03 (−4.2%) | 8.22 ± 0.05 (−6.1%) | 8.16 ± 0.02 (−6.7%) |
| Fe | 8.10 | 7.98 ± 0.04 (−1.5%) | 7.97 ± 0.02 (−1.7%) | 7.83 ± 0.02 (−3.4%) | 7.66 ± 0.05 (−5.5%) | 7.60 ± 0.04 (−6.2%) |
| Pd | 5.12 | 4.93 ± 0.04 (−3.8%) | 4.93 ± 0.04 (−3.7%) | 4.79 ± 0.03 (−6.5%) | 4.64 ± 0.04 (−9.4%) | 4.50 ± 0.03 (−12.2%) |

In the heating the potential warned, for 83% of the configurations, that its answers are less reliable.

In the runs beside the melt the potential warned, for 49% of the configurations, that its answers are less reliable.

In the runs at fixed temperatures the potential warned, for 100% of the configurations, that its answers are less reliable.

## Ion migration in Fe5Pd4O2F14, polymorph S6

Barriers to a vacancy's hops by the climbing-image nudged elastic band, in a learned interatomic potential that is given the cell's charge. It asks whether any ion moves easily enough to conduct. Only single vacancies are followed. Interstitials, the cost of making a vacancy, its trapping by dopants, grain boundaries and electronic conduction are left out, and the nuclei are classical. In the r²SCAN+rVV10 relaxation this structure had no gap, though another spin order or a hybrid functional may open one. In a true metal the charges are only nominal, and a real vacancy would be screened. No run with vacancies was made. No barrier was checked in DFT.

### The cell

The hops below are between the numbered atoms of the cell as the potential relaxed it.

Relaxed again in the learned potential, the cell has 50 atoms, with a = 5.370, b = 5.463 and c = 27.459 Å, α = 86.8°, β = 88.8° and γ = 60.6°. Its volume is 14.015 Å³ per atom, 3.7% more than in r²SCAN+rVV10. This is the smallest cell with its shortest edges, and all directions below refer to it.

(This table is printed above, under “Molecular dynamics of Fe5Pd4O2F14, polymorph S6”.)

### Hops of an F vacancy

Taking out one F ion leaves a cell of charge +1, by the nominal charges, and that was given to the potential. The box was 3×2×1 cells, with 300 sites and a width of 9.5 Å. All energies are differences at one charge. In P-1 the cell's 28 F sites are of 14 kinds, with 347 distinct hops of up to 6.5 Å. The shortest, and any others needed to join the sites, were calculated, 49 in all. A longer hop, or a way through another element's sites, can be easier, so the barriers below are upper bounds in that respect.

For each hop both ends were relaxed, and a band of seven images between them was relaxed with its highest image climbing to the saddle, until no nudged force was over 0.03 eV/Å. Each band follows, with the moving ion's fractional coordinates. Energies are measured from the lowest point of all the bands, which is the vacancy's lowest form and can lie between two sites. A band can settle on a ridge or fail to converge, so those that failed, and those within 0.25 eV of the highest crossing, were tried twice more from other starts. The lowest is kept.

Hop 1 takes the ion from the site of atom 30 in cell [−1 −1 0] to that of atom 17. At the highest image its neighbours are Fe at 1.81, F at 2.65, F at 2.67, Fe at 2.91, Fe at 3.03, F at 3.05 Å. The tries that converged had saddles at 1.039, 1.040 and 1.041 eV.

| Path (Å) | x | y | z | Energy (eV) |
| --- | --- | --- | --- | --- |
| 0.00 | -0.003 | -0.360 | 0.371 | 0.526 |
| 0.30 | 0.007 | -0.350 | 0.371 | 0.540 |
| 0.61 | 0.016 | -0.314 | 0.371 | 0.709 |
| 0.93 | 0.015 | -0.267 | 0.372 | 0.976 |
| 1.24 | 0.016 | -0.220 | 0.372 | 1.039 |
| 1.65 | 0.025 | -0.161 | 0.374 | 0.969 |
| 2.07 | 0.034 | -0.103 | 0.377 | 0.681 |
| 2.49 | 0.038 | -0.058 | 0.383 | 0.512 |
| 2.92 | 0.037 | -0.024 | 0.389 | 0.489 |

Hop 2 takes the ion from the site of atom 27 in cell [1 0 0] to that of atom 19. At the highest image its neighbours are Fe at 1.81, F at 2.65, F at 2.69, Fe at 2.93, Fe at 2.93, F at 2.97 Å. The tries that converged had saddles at 1.037, 1.036 and 1.035 eV.

| Path (Å) | x | y | z | Energy (eV) |
| --- | --- | --- | --- | --- |
| 0.00 | 1.414 | 0.048 | 0.130 | 0.501 |
| 0.37 | 1.406 | 0.062 | 0.129 | 0.511 |
| 0.74 | 1.371 | 0.109 | 0.129 | 0.663 |
| 1.09 | 1.317 | 0.162 | 0.129 | 0.957 |
| 1.43 | 1.265 | 0.215 | 0.128 | 1.035 |
| 1.84 | 1.206 | 0.283 | 0.126 | 0.943 |
| 2.25 | 1.150 | 0.349 | 0.123 | 0.654 |
| 2.67 | 1.108 | 0.398 | 0.116 | 0.527 |
| 3.11 | 1.077 | 0.434 | 0.111 | 0.512 |

Hop 3 takes the ion from the site of atom 28 in cell [0 0 0] to that of atom 10. At the highest image its neighbours are Fe at 1.83, Pd at 2.48, F at 2.80, F at 2.83, O at 2.86, F at 3.05 Å. The tries that converged had saddles at 0.646, 0.646 and 0.647 eV.

| Path (Å) | x | y | z | Energy (eV) |
| --- | --- | --- | --- | --- |
| 0.00 | 0.284 | 0.482 | 0.825 | 0.501 |
| 0.33 | 0.269 | 0.486 | 0.828 | 0.510 |
| 0.67 | 0.228 | 0.493 | 0.836 | 0.605 |
| 1.03 | 0.189 | 0.500 | 0.845 | 0.646 |
| 1.45 | 0.145 | 0.511 | 0.857 | 0.571 |
| 1.88 | 0.103 | 0.524 | 0.868 | 0.333 |
| 2.30 | 0.068 | 0.525 | 0.879 | 0.103 |
| 2.73 | 0.047 | 0.510 | 0.886 | 0.023 |
| 3.14 | 0.028 | 0.499 | 0.891 | 0.002 |

Hop 4 takes the ion from the site of atom 21 in cell [−1 0 0] to that of atom 10. At the highest image its neighbours are Fe at 1.82, F at 2.57, F at 2.61, F at 2.72, Fe at 2.80, Fe at 2.85 Å. The tries that converged had saddles at 1.178, 1.177 and 1.183 eV.

| Path (Å) | x | y | z | Energy (eV) |
| --- | --- | --- | --- | --- |
| 0.00 | -0.390 | 0.735 | 0.959 | 0.501 |
| 0.51 | -0.355 | 0.692 | 0.953 | 0.538 |
| 1.01 | -0.305 | 0.640 | 0.946 | 0.670 |
| 1.50 | -0.239 | 0.593 | 0.936 | 0.990 |
| 1.99 | -0.173 | 0.558 | 0.925 | 1.177 |
| 2.37 | -0.124 | 0.530 | 0.916 | 1.029 |
| 2.76 | -0.075 | 0.506 | 0.908 | 0.694 |
| 3.14 | -0.039 | 0.498 | 0.903 | 0.593 |
| 3.50 | -0.020 | 0.498 | 0.902 | 0.589 |

Hop 5 takes the ion from the site of atom 12 in cell [−1 0 0] to that of atom 8. At the highest image its neighbours are Fe at 1.82, Pd at 2.55, F at 2.76, F at 2.83, O at 2.87, F at 3.07 Å. The tries that converged had saddles at 0.709, 0.709 and 0.710 eV.

| Path (Å) | x | y | z | Energy (eV) |
| --- | --- | --- | --- | --- |
| 0.00 | -0.001 | 0.930 | 0.609 | 0.048 |
| 0.41 | 0.028 | 0.909 | 0.615 | 0.074 |
| 0.83 | 0.063 | 0.882 | 0.622 | 0.174 |
| 1.27 | 0.094 | 0.841 | 0.633 | 0.425 |
| 1.70 | 0.120 | 0.795 | 0.644 | 0.646 |
| 2.12 | 0.149 | 0.748 | 0.656 | 0.709 |
| 2.48 | 0.178 | 0.706 | 0.666 | 0.659 |
| 2.83 | 0.211 | 0.668 | 0.674 | 0.547 |
| 3.17 | 0.226 | 0.653 | 0.678 | 0.529 |

Hop 6 takes the ion from the site of atom 27 in cell [0 1 0] to that of atom 15. At the highest image its neighbours are Fe at 1.84, Pd at 2.52, F at 2.76, O at 2.94, Pd at 2.95, O at 3.06 Å. The tries that converged had saddles at 0.774, 0.773 and 0.775 eV.

| Path (Å) | x | y | z | Energy (eV) |
| --- | --- | --- | --- | --- |
| 0.00 | 0.433 | 0.989 | 0.132 | 0.002 |
| 0.42 | 0.449 | 0.954 | 0.133 | 0.024 |
| 0.83 | 0.466 | 0.905 | 0.136 | 0.147 |
| 1.23 | 0.495 | 0.849 | 0.145 | 0.453 |
| 1.63 | 0.529 | 0.790 | 0.154 | 0.680 |
| 2.03 | 0.565 | 0.726 | 0.162 | 0.773 |
| 2.45 | 0.601 | 0.661 | 0.170 | 0.686 |
| 2.86 | 0.647 | 0.595 | 0.175 | 0.537 |
| 3.26 | 0.679 | 0.554 | 0.177 | 0.513 |

Hop 7 takes the ion from the site of atom 18 in cell [0 0 0] to that of atom 12. At the highest image its neighbours are Fe at 1.80, F at 2.66, Fe at 2.84, O at 2.89, F at 2.92, F at 3.07 Å. The tries that converged had saddles at 1.053, 1.053 and 1.054 eV.

| Path (Å) | x | y | z | Energy (eV) |
| --- | --- | --- | --- | --- |
| 0.00 | 0.532 | 0.910 | 0.609 | 0.529 |
| 0.54 | 0.566 | 0.939 | 0.606 | 0.567 |
| 1.08 | 0.645 | 0.952 | 0.602 | 0.869 |
| 1.62 | 0.737 | 0.945 | 0.602 | 1.053 |
| 2.00 | 0.798 | 0.950 | 0.602 | 0.992 |
| 2.37 | 0.855 | 0.956 | 0.602 | 0.810 |
| 2.74 | 0.908 | 0.960 | 0.602 | 0.566 |
| 3.08 | 0.943 | 0.955 | 0.603 | 0.462 |
| 3.41 | 0.961 | 0.953 | 0.603 | 0.439 |

Hop 8 takes the ion from the site of atom 25 in cell [0 0 0] to that of atom 18. At the highest image its neighbours are Fe at 1.80, F at 2.66, F at 2.71, F at 2.71, Fe at 2.94, F at 2.99 Å. The tries that converged had saddles at 0.993, 0.995 and 0.994 eV.

| Path (Å) | x | y | z | Energy (eV) |
| --- | --- | --- | --- | --- |
| 0.00 | 0.350 | 0.862 | 0.531 | 0.440 |
| 0.47 | 0.382 | 0.844 | 0.539 | 0.471 |
| 0.94 | 0.416 | 0.833 | 0.550 | 0.621 |
| 1.41 | 0.447 | 0.840 | 0.563 | 0.891 |
| 1.88 | 0.475 | 0.852 | 0.576 | 0.993 |
| 2.21 | 0.495 | 0.859 | 0.585 | 0.936 |
| 2.55 | 0.515 | 0.863 | 0.594 | 0.756 |
| 2.89 | 0.521 | 0.872 | 0.603 | 0.608 |
| 3.23 | 0.517 | 0.882 | 0.607 | 0.593 |

Hop 9 takes the ion from the site of atom 14 in cell [0 0 −1] to that of atom 13. At the highest image its neighbours are Fe at 1.82, F at 2.59, F at 2.64, F at 2.65, Fe at 2.88, Fe at 2.97 Å. The tries that converged had saddles at 1.161, 1.162 and 1.161 eV.

| Path (Å) | x | y | z | Energy (eV) |
| --- | --- | --- | --- | --- |
| 0.00 | 0.603 | 0.235 | -0.048 | 0.589 |
| 0.37 | 0.592 | 0.230 | -0.042 | 0.599 |
| 0.74 | 0.581 | 0.212 | -0.035 | 0.660 |
| 1.12 | 0.560 | 0.198 | -0.025 | 0.815 |
| 1.51 | 0.526 | 0.204 | -0.014 | 1.064 |
| 1.90 | 0.490 | 0.214 | -0.003 | 1.161 |
| 2.38 | 0.450 | 0.224 | 0.011 | 0.997 |
| 2.86 | 0.419 | 0.235 | 0.025 | 0.675 |
| 3.36 | 0.417 | 0.244 | 0.033 | 0.603 |

Hop 10 takes the ion from the site of atom 26 in cell [0 0 1] to that of atom 14. At the highest image its neighbours are Fe at 1.83, F at 2.55, F at 2.68, F at 2.76, Fe at 2.82, Fe at 2.90 Å. The tries that converged had saddles at 1.164, 1.166 and 1.167 eV.

| Path (Å) | x | y | z | Energy (eV) |
| --- | --- | --- | --- | --- |
| 0.00 | 0.880 | 0.289 | 1.021 | 0.598 |
| 0.53 | 0.881 | 0.274 | 1.017 | 0.639 |
| 1.07 | 0.863 | 0.250 | 1.006 | 0.926 |
| 1.62 | 0.824 | 0.237 | 0.991 | 1.164 |
| 2.03 | 0.793 | 0.220 | 0.981 | 1.051 |
| 2.45 | 0.753 | 0.211 | 0.971 | 0.803 |
| 2.85 | 0.707 | 0.224 | 0.963 | 0.687 |
| 3.24 | 0.667 | 0.236 | 0.957 | 0.640 |
| 3.62 | 0.641 | 0.239 | 0.953 | 0.638 |

Hop 11 takes the ion from the site of atom 29 in cell [0 0 0] to that of atom 8. At the highest image its neighbours are Fe at 1.85, Pd at 2.44, F at 2.81, O at 2.95, F at 3.07, Pd at 3.11 Å. The tries that converged had saddles at 0.755, 0.756 and 0.757 eV.

| Path (Å) | x | y | z | Energy (eV) |
| --- | --- | --- | --- | --- |
| 0.00 | 0.049 | 0.379 | 0.632 | 0.046 |
| 0.39 | 0.069 | 0.395 | 0.632 | 0.063 |
| 0.79 | 0.097 | 0.409 | 0.635 | 0.151 |
| 1.20 | 0.126 | 0.433 | 0.643 | 0.422 |
| 1.62 | 0.151 | 0.464 | 0.653 | 0.665 |
| 2.05 | 0.180 | 0.496 | 0.662 | 0.755 |
| 2.47 | 0.209 | 0.530 | 0.670 | 0.664 |
| 2.90 | 0.225 | 0.578 | 0.675 | 0.522 |
| 3.35 | 0.229 | 0.619 | 0.678 | 0.489 |

Hop 12 takes the ion from the site of atom 25 in cell [0 0 0] to that of atom 20. At the highest image its neighbours are Fe at 1.83, F at 2.58, F at 2.65, F at 2.71, Fe at 2.78, Fe at 2.86 Å. The tries that converged had saddles at 1.181, 1.183 and 1.185 eV.

| Path (Å) | x | y | z | Energy (eV) |
| --- | --- | --- | --- | --- |
| 0.00 | 0.337 | 0.868 | 0.522 | 0.646 |
| 0.42 | 0.348 | 0.871 | 0.519 | 0.676 |
| 0.84 | 0.371 | 0.870 | 0.514 | 0.779 |
| 1.23 | 0.412 | 0.851 | 0.504 | 1.064 |
| 1.61 | 0.452 | 0.828 | 0.494 | 1.181 |
| 2.14 | 0.515 | 0.795 | 0.480 | 0.961 |
| 2.66 | 0.564 | 0.746 | 0.468 | 0.701 |
| 3.16 | 0.597 | 0.698 | 0.459 | 0.617 |
| 3.65 | 0.629 | 0.658 | 0.453 | 0.594 |

Hop 13 takes the ion from the site of atom 10 in cell [0 0 0] to that of atom 5. At the highest image its neighbours are Fe at 1.83, F at 2.62, F at 2.64, Fe at 2.64, F at 2.64, Fe at 2.85 Å. The tries that converged had saddles at 1.122, 1.124 and 1.122 eV.

| Path (Å) | x | y | z | Energy (eV) |
| --- | --- | --- | --- | --- |
| 0.00 | 0.021 | 0.486 | 0.903 | 0.638 |
| 0.37 | 0.038 | 0.496 | 0.905 | 0.645 |
| 0.76 | 0.070 | 0.498 | 0.910 | 0.727 |
| 1.15 | 0.094 | 0.516 | 0.919 | 0.978 |
| 1.55 | 0.111 | 0.540 | 0.930 | 1.122 |
| 2.01 | 0.134 | 0.567 | 0.942 | 0.960 |
| 2.48 | 0.144 | 0.604 | 0.954 | 0.645 |
| 2.97 | 0.130 | 0.647 | 0.964 | 0.520 |
| 3.46 | 0.117 | 0.683 | 0.971 | 0.501 |

Hop 14 takes the ion from the site of atom 20 in cell [−1 0 0] to that of atom 7. At the highest image its neighbours are Fe at 1.80, F at 2.63, F at 2.67, F at 2.71, Fe at 3.08, F at 3.09 Å. The tries that converged had saddles at 1.177, 1.178 and 1.179 eV.

| Path (Å) | x | y | z | Energy (eV) |
| --- | --- | --- | --- | --- |
| 0.00 | -0.329 | 0.642 | 0.449 | 0.617 |
| 0.48 | -0.274 | 0.625 | 0.453 | 0.662 |
| 0.96 | -0.206 | 0.609 | 0.457 | 0.859 |
| 1.43 | -0.127 | 0.597 | 0.458 | 1.104 |
| 1.89 | -0.046 | 0.590 | 0.459 | 1.177 |
| 2.28 | 0.018 | 0.592 | 0.461 | 1.099 |
| 2.66 | 0.077 | 0.596 | 0.463 | 0.877 |
| 3.03 | 0.128 | 0.600 | 0.464 | 0.676 |
| 3.39 | 0.146 | 0.605 | 0.464 | 0.644 |

Hop 15 takes the ion from the site of atom 17 in cell [0 1 0] to that of atom 7. At the highest image its neighbours are Fe at 1.81, F at 2.57, F at 2.63, F at 2.67, F at 2.85, Fe at 2.89 Å. The tries that converged had saddles at 1.249, 1.249 and 1.249 eV.

| Path (Å) | x | y | z | Energy (eV) |
| --- | --- | --- | --- | --- |
| 0.00 | 0.042 | 1.030 | 0.401 | 0.618 |
| 0.48 | 0.071 | 0.994 | 0.405 | 0.669 |
| 0.97 | 0.100 | 0.932 | 0.416 | 1.055 |
| 1.45 | 0.124 | 0.868 | 0.427 | 1.249 |
| 1.85 | 0.146 | 0.810 | 0.436 | 1.148 |
| 2.24 | 0.165 | 0.752 | 0.444 | 0.876 |
| 2.65 | 0.170 | 0.697 | 0.451 | 0.656 |
| 3.06 | 0.164 | 0.655 | 0.456 | 0.556 |
| 3.49 | 0.158 | 0.624 | 0.461 | 0.527 |

Hop 16 takes the ion from the site of atom 17 in cell [1 0 0] to that of atom 6. At the highest image its neighbours are Fe at 1.82, F at 2.60, F at 2.67, F at 2.68, Fe at 2.71, Fe at 2.90 Å. The tries that converged had saddles at 1.100, 1.099 and 1.100 eV.

| Path (Å) | x | y | z | Energy (eV) |
| --- | --- | --- | --- | --- |
| 0.00 | 1.015 | 0.059 | 0.402 | 0.594 |
| 0.50 | 0.981 | 0.093 | 0.408 | 0.635 |
| 1.01 | 0.931 | 0.123 | 0.418 | 0.899 |
| 1.53 | 0.879 | 0.136 | 0.432 | 1.099 |
| 1.91 | 0.834 | 0.150 | 0.442 | 1.011 |
| 2.30 | 0.787 | 0.162 | 0.451 | 0.769 |
| 2.67 | 0.749 | 0.157 | 0.460 | 0.601 |
| 3.03 | 0.725 | 0.144 | 0.466 | 0.539 |
| 3.38 | 0.706 | 0.133 | 0.470 | 0.525 |

Hop 17 takes the ion from the site of atom 26 in cell [0 0 0] to that of atom 13. At the highest image its neighbours are Fe at 1.80, F at 2.60, F at 2.60, F at 2.64, Fe at 2.93, F at 3.07 Å. The tries that converged had saddles at 1.240, 1.240 and 1.240 eV.

| Path (Å) | x | y | z | Energy (eV) |
| --- | --- | --- | --- | --- |
| 0.00 | 0.875 | 0.286 | 0.025 | 0.590 |
| 0.49 | 0.837 | 0.274 | 0.029 | 0.611 |
| 0.98 | 0.787 | 0.253 | 0.036 | 0.755 |
| 1.46 | 0.713 | 0.243 | 0.039 | 1.105 |
| 1.94 | 0.635 | 0.238 | 0.040 | 1.240 |
| 2.35 | 0.565 | 0.239 | 0.041 | 1.140 |
| 2.76 | 0.499 | 0.241 | 0.042 | 0.861 |
| 3.17 | 0.446 | 0.246 | 0.040 | 0.662 |
| 3.58 | 0.425 | 0.248 | 0.039 | 0.639 |

Hop 18 takes the ion from the site of atom 22 in cell [0 0 0] to that of atom 20. At the highest image its neighbours are Fe at 1.81, F at 2.59, F at 2.61, F at 2.64, Fe at 2.87, Fe at 3.03 Å. The tries that converged had saddles at 1.234, 1.232 and 1.233 eV.

| Path (Å) | x | y | z | Energy (eV) |
| --- | --- | --- | --- | --- |
| 0.00 | 0.838 | 0.398 | 0.534 | 0.646 |
| 0.51 | 0.844 | 0.406 | 0.526 | 0.717 |
| 1.02 | 0.825 | 0.448 | 0.512 | 1.061 |
| 1.54 | 0.794 | 0.500 | 0.497 | 1.232 |
| 1.93 | 0.770 | 0.539 | 0.486 | 1.132 |
| 2.31 | 0.745 | 0.576 | 0.475 | 0.878 |
| 2.68 | 0.713 | 0.600 | 0.466 | 0.706 |
| 3.06 | 0.684 | 0.615 | 0.458 | 0.632 |
| 3.43 | 0.665 | 0.629 | 0.451 | 0.617 |

Hop 19 takes the ion from the site of atom 30 in cell [−1 0 0] to that of atom 7. At the highest image its neighbours are Fe at 1.83, Fe at 2.57, F at 2.57, F at 2.58, F at 2.66, Fe at 2.96 Å. The tries that converged had saddles at 1.176, 1.176 and 1.178 eV.

| Path (Å) | x | y | z | Energy (eV) |
| --- | --- | --- | --- | --- |
| 0.00 | -0.002 | 0.614 | 0.375 | 0.617 |
| 0.48 | 0.031 | 0.588 | 0.383 | 0.652 |
| 0.97 | 0.066 | 0.556 | 0.395 | 0.766 |
| 1.47 | 0.098 | 0.535 | 0.410 | 1.003 |
| 1.96 | 0.124 | 0.542 | 0.424 | 1.176 |
| 2.38 | 0.147 | 0.555 | 0.436 | 1.030 |
| 2.79 | 0.166 | 0.570 | 0.447 | 0.699 |
| 3.21 | 0.165 | 0.588 | 0.456 | 0.527 |
| 3.63 | 0.160 | 0.598 | 0.461 | 0.489 |

Hop 20 takes the ion from the site of atom 32 in cell [0 0 0] to that of atom 5. At the highest image its neighbours are Fe at 1.80, F at 2.64, F at 2.68, F at 2.71, F at 3.00, Fe at 3.00 Å. The tries that converged had saddles at 1.065, 1.064 and 1.065 eV.

| Path (Å) | x | y | z | Energy (eV) |
| --- | --- | --- | --- | --- |
| 0.00 | 0.074 | 0.971 | 0.893 | 0.632 |
| 0.47 | 0.093 | 0.955 | 0.900 | 0.686 |
| 0.94 | 0.107 | 0.913 | 0.912 | 0.961 |
| 1.40 | 0.122 | 0.868 | 0.923 | 1.064 |
| 1.79 | 0.136 | 0.826 | 0.934 | 0.990 |
| 2.19 | 0.148 | 0.785 | 0.945 | 0.767 |
| 2.60 | 0.145 | 0.752 | 0.955 | 0.566 |
| 3.00 | 0.129 | 0.735 | 0.964 | 0.485 |
| 3.42 | 0.118 | 0.721 | 0.972 | 0.467 |

Hop 21 takes the ion from the site of atom 22 in cell [0 0 0] to that of atom 6. At the highest image its neighbours are Fe at 1.81, F at 2.62, F at 2.64, F at 2.70, Fe at 2.89, F at 2.89 Å. The tries that converged had saddles at 1.164, 1.167 and 1.165 eV.

| Path (Å) | x | y | z | Energy (eV) |
| --- | --- | --- | --- | --- |
| 0.00 | 0.839 | 0.378 | 0.533 | 0.592 |
| 0.36 | 0.843 | 0.348 | 0.529 | 0.606 |
| 0.74 | 0.845 | 0.307 | 0.524 | 0.672 |
| 1.11 | 0.838 | 0.265 | 0.518 | 0.843 |
| 1.50 | 0.817 | 0.234 | 0.510 | 1.080 |
| 1.87 | 0.792 | 0.207 | 0.501 | 1.164 |
| 2.39 | 0.760 | 0.171 | 0.490 | 0.986 |
| 2.88 | 0.721 | 0.144 | 0.481 | 0.669 |
| 3.36 | 0.698 | 0.126 | 0.478 | 0.617 |

Hop 22 takes the ion from the site of atom 24 in cell [−1 1 0] to that of atom 9. At the highest image its neighbours are Fe at 1.80, F at 2.62, F at 2.63, F at 2.70, Fe at 2.93, F at 3.08 Å. The tries that converged had saddles at 1.047, 1.046 and 1.045 eV.

| Path (Å) | x | y | z | Energy (eV) |
| --- | --- | --- | --- | --- |
| 0.00 | -0.048 | 1.013 | 0.109 | 0.599 |
| 0.43 | -0.001 | 0.966 | 0.105 | 0.618 |
| 0.87 | 0.057 | 0.914 | 0.101 | 0.703 |
| 1.32 | 0.119 | 0.877 | 0.092 | 0.940 |
| 1.77 | 0.179 | 0.848 | 0.083 | 1.045 |
| 2.18 | 0.236 | 0.820 | 0.074 | 0.975 |
| 2.60 | 0.287 | 0.794 | 0.065 | 0.767 |
| 3.04 | 0.336 | 0.773 | 0.057 | 0.524 |
| 3.48 | 0.372 | 0.761 | 0.054 | 0.466 |

Hop 23 takes the ion from the site of atom 24 in cell [0 1 0] to that of atom 19. At the highest image its neighbours are Fe at 1.80, F at 2.65, Fe at 2.85, F at 2.87, O at 2.88, F at 3.16 Å. The tries that converged had saddles at 1.105, 1.104 and 1.104 eV.

| Path (Å) | x | y | z | Energy (eV) |
| --- | --- | --- | --- | --- |
| 0.00 | 0.938 | 1.009 | 0.109 | 0.498 |
| 0.57 | 0.968 | 0.944 | 0.104 | 0.542 |
| 1.14 | 0.987 | 0.848 | 0.100 | 0.880 |
| 1.72 | 0.980 | 0.757 | 0.100 | 1.104 |
| 2.11 | 0.988 | 0.688 | 0.100 | 1.050 |
| 2.51 | 0.998 | 0.622 | 0.100 | 0.879 |
| 2.88 | 1.004 | 0.563 | 0.101 | 0.624 |
| 3.24 | 0.999 | 0.528 | 0.102 | 0.492 |
| 3.58 | 0.994 | 0.513 | 0.103 | 0.466 |

Hop 24 takes the ion from the site of atom 21 in cell [0 0 0] to that of atom 16. At the highest image its neighbours are Fe at 1.82, F at 2.56, Fe at 2.57, F at 2.60, F at 2.60, F at 2.99 Å. The tries that converged had saddles at 1.174, 1.176 and 1.175 eV.

| Path (Å) | x | y | z | Energy (eV) |
| --- | --- | --- | --- | --- |
| 0.00 | 0.577 | 0.767 | 0.961 | 0.512 |
| 0.53 | 0.554 | 0.786 | 0.954 | 0.586 |
| 1.08 | 0.524 | 0.836 | 0.941 | 0.956 |
| 1.64 | 0.499 | 0.898 | 0.926 | 1.174 |
| 2.06 | 0.487 | 0.935 | 0.914 | 1.045 |
| 2.47 | 0.495 | 0.955 | 0.902 | 0.833 |
| 2.89 | 0.519 | 0.961 | 0.891 | 0.699 |
| 3.33 | 0.545 | 0.966 | 0.881 | 0.616 |
| 3.77 | 0.566 | 0.972 | 0.874 | 0.588 |

Hop 25 takes the ion from the site of atom 27 in cell [0 0 0] to that of atom 24. At the highest image its neighbours are Fe at 1.80, F at 2.69, F at 2.79, O at 2.89, Fe at 2.95, F at 2.98 Å. The tries that converged had saddles at 1.191, 1.192 and 1.194 eV.

| Path (Å) | x | y | z | Energy (eV) |
| --- | --- | --- | --- | --- |
| 0.00 | 0.460 | 0.019 | 0.128 | 0.466 |
| 0.43 | 0.491 | 0.024 | 0.124 | 0.494 |
| 0.86 | 0.530 | 0.034 | 0.119 | 0.604 |
| 1.29 | 0.584 | 0.049 | 0.116 | 0.853 |
| 1.72 | 0.648 | 0.061 | 0.116 | 1.101 |
| 2.16 | 0.719 | 0.065 | 0.115 | 1.191 |
| 2.67 | 0.803 | 0.062 | 0.111 | 1.004 |
| 3.18 | 0.883 | 0.051 | 0.109 | 0.577 |
| 3.69 | 0.927 | 0.034 | 0.111 | 0.514 |

Hop 26 takes the ion from the site of atom 21 in cell [0 −1 0] to that of atom 14. At the highest image its neighbours are Fe at 1.79, F at 2.62, F at 2.66, F at 2.70, F at 3.13, Fe at 3.17 Å. The tries that converged had saddles at 1.138, 1.139 and 1.138 eV.

| Path (Å) | x | y | z | Energy (eV) |
| --- | --- | --- | --- | --- |
| 0.00 | 0.584 | -0.234 | 0.963 | 0.599 |
| 0.51 | 0.574 | -0.179 | 0.963 | 0.718 |
| 1.03 | 0.562 | -0.093 | 0.961 | 1.049 |
| 1.55 | 0.557 | -0.004 | 0.957 | 1.138 |
| 1.92 | 0.563 | 0.054 | 0.955 | 1.095 |
| 2.30 | 0.575 | 0.108 | 0.955 | 0.961 |
| 2.69 | 0.589 | 0.157 | 0.954 | 0.750 |
| 3.09 | 0.606 | 0.195 | 0.952 | 0.617 |
| 3.49 | 0.622 | 0.222 | 0.949 | 0.589 |

Hop 27 takes the ion from the site of atom 29 in cell [0 0 0] to that of atom 23. At the highest image its neighbours are Fe at 1.82, Fe at 2.59, F at 2.60, F at 2.70, F at 2.72, F at 2.84 Å. The tries that converged had saddles at 1.020, 1.019 and 1.023 eV.

| Path (Å) | x | y | z | Energy (eV) |
| --- | --- | --- | --- | --- |
| 0.00 | 0.013 | 0.379 | 0.628 | 0.645 |
| 0.58 | 0.060 | 0.399 | 0.621 | 0.680 |
| 1.17 | 0.105 | 0.425 | 0.611 | 0.754 |
| 1.74 | 0.159 | 0.437 | 0.598 | 0.895 |
| 2.30 | 0.229 | 0.418 | 0.584 | 1.019 |
| 2.68 | 0.269 | 0.406 | 0.574 | 0.928 |
| 3.06 | 0.304 | 0.395 | 0.564 | 0.685 |
| 3.42 | 0.331 | 0.380 | 0.557 | 0.514 |
| 3.79 | 0.342 | 0.372 | 0.554 | 0.489 |

Hop 28 takes the ion from the site of atom 20 in cell [0 −1 0] to that of atom 11. At the highest image its neighbours are Fe at 1.79, F at 2.60, F at 2.63, F at 2.69, Fe at 2.94, F at 3.15 Å. The tries that converged had saddles at 1.086, 1.091 and 1.086 eV.

| Path (Å) | x | y | z | Energy (eV) |
| --- | --- | --- | --- | --- |
| 0.00 | 0.642 | -0.353 | 0.446 | 0.441 |
| 0.35 | 0.629 | -0.331 | 0.444 | 0.470 |
| 0.71 | 0.609 | -0.291 | 0.439 | 0.622 |
| 1.08 | 0.590 | -0.248 | 0.431 | 0.871 |
| 1.46 | 0.569 | -0.200 | 0.422 | 1.032 |
| 1.83 | 0.548 | -0.147 | 0.413 | 1.086 |
| 2.41 | 0.514 | -0.066 | 0.402 | 0.914 |
| 2.99 | 0.493 | 0.021 | 0.393 | 0.673 |
| 3.57 | 0.490 | 0.089 | 0.390 | 0.648 |

Hop 29 takes the ion from the site of atom 27 in cell [0 1 0] to that of atom 9. At the highest image its neighbours are Fe at 1.82, Fe at 2.60, F at 2.62, F at 2.67, F at 2.67, F at 2.88 Å. The tries that converged had saddles at 0.996, 0.998 and 0.995 eV.

| Path (Å) | x | y | z | Energy (eV) |
| --- | --- | --- | --- | --- |
| 0.00 | 0.432 | 1.023 | 0.128 | 0.598 |
| 0.47 | 0.447 | 0.972 | 0.122 | 0.622 |
| 0.94 | 0.464 | 0.922 | 0.113 | 0.676 |
| 1.42 | 0.481 | 0.875 | 0.103 | 0.752 |
| 1.89 | 0.480 | 0.832 | 0.092 | 0.898 |
| 2.36 | 0.456 | 0.802 | 0.081 | 0.995 |
| 2.83 | 0.435 | 0.777 | 0.068 | 0.842 |
| 3.31 | 0.412 | 0.758 | 0.057 | 0.564 |
| 3.79 | 0.397 | 0.754 | 0.053 | 0.512 |

Hop 30 takes the ion from the site of atom 21 in cell [−1 0 0] to that of atom 5. At the highest image its neighbours are Fe at 1.79, F at 2.59, F at 2.70, F at 2.71, Fe at 2.97, F at 3.01 Å. The tries that converged had saddles at 1.198, 1.198 and 1.199 eV.

| Path (Å) | x | y | z | Energy (eV) |
| --- | --- | --- | --- | --- |
| 0.00 | -0.403 | 0.758 | 0.965 | 0.639 |
| 0.47 | -0.353 | 0.746 | 0.970 | 0.655 |
| 0.94 | -0.286 | 0.729 | 0.975 | 0.808 |
| 1.40 | -0.215 | 0.737 | 0.978 | 1.093 |
| 1.87 | -0.140 | 0.742 | 0.980 | 1.198 |
| 2.29 | -0.065 | 0.734 | 0.981 | 1.129 |
| 2.71 | 0.010 | 0.718 | 0.980 | 0.900 |
| 3.13 | 0.075 | 0.707 | 0.978 | 0.638 |
| 3.56 | 0.101 | 0.708 | 0.976 | 0.588 |

Hop 31 takes the ion from the site of atom 32 in cell [1 0 0] to that of atom 16. At the highest image its neighbours are Fe at 1.79, F at 2.61, F at 2.62, O at 2.69, F at 2.92, F at 3.09 Å. The tries that converged had saddles at 1.128, 1.129 and 1.128 eV.

| Path (Å) | x | y | z | Energy (eV) |
| --- | --- | --- | --- | --- |
| 0.00 | 1.046 | 0.985 | 0.889 | 0.513 |
| 0.48 | 0.998 | 0.999 | 0.883 | 0.555 |
| 0.96 | 0.935 | 1.010 | 0.877 | 0.755 |
| 1.44 | 0.871 | 1.003 | 0.873 | 1.049 |
| 1.92 | 0.802 | 0.996 | 0.869 | 1.128 |
| 2.33 | 0.733 | 0.998 | 0.868 | 1.082 |
| 2.75 | 0.663 | 1.006 | 0.868 | 0.848 |
| 3.18 | 0.601 | 1.000 | 0.869 | 0.523 |
| 3.62 | 0.577 | 0.978 | 0.869 | 0.466 |

Hop 32 takes the ion from the site of atom 13 in cell [0 0 1] to that of atom 5. At the highest image its neighbours are Fe at 1.80, F at 2.63, F at 2.63, F at 2.65, F at 2.78, Fe at 2.86 Å. The tries that converged had saddles at 1.213, 1.214 and 1.214 eV.

| Path (Å) | x | y | z | Energy (eV) |
| --- | --- | --- | --- | --- |
| 0.00 | 0.406 | 0.257 | 1.035 | 0.631 |
| 0.38 | 0.370 | 0.289 | 1.031 | 0.654 |
| 0.77 | 0.325 | 0.332 | 1.026 | 0.735 |
| 1.15 | 0.278 | 0.385 | 1.020 | 0.911 |
| 1.52 | 0.242 | 0.440 | 1.012 | 1.131 |
| 1.89 | 0.210 | 0.495 | 1.005 | 1.213 |
| 2.43 | 0.166 | 0.573 | 0.993 | 1.057 |
| 2.95 | 0.129 | 0.647 | 0.982 | 0.674 |
| 3.47 | 0.109 | 0.698 | 0.978 | 0.589 |

Hop 33 takes the ion from the site of atom 7 in cell [0 0 0] to that of atom 6. At the highest image its neighbours are Fe at 1.80, F at 2.62, F at 2.62, F at 2.63, Fe at 2.99, F at 3.07 Å. The tries that converged had saddles at 1.244, 1.244 and 1.245 eV.

| Path (Å) | x | y | z | Energy (eV) |
| --- | --- | --- | --- | --- |
| 0.00 | 0.169 | 0.602 | 0.462 | 0.594 |
| 0.45 | 0.192 | 0.571 | 0.461 | 0.641 |
| 0.89 | 0.246 | 0.507 | 0.460 | 0.908 |
| 1.30 | 0.310 | 0.437 | 0.461 | 1.161 |
| 1.72 | 0.378 | 0.368 | 0.463 | 1.244 |
| 2.22 | 0.465 | 0.290 | 0.463 | 1.122 |
| 2.71 | 0.550 | 0.218 | 0.466 | 0.781 |
| 3.20 | 0.619 | 0.170 | 0.471 | 0.639 |
| 3.66 | 0.669 | 0.135 | 0.475 | 0.617 |

Hop 34 takes the ion from the site of atom 23 in cell [0 0 0] to that of atom 22. At the highest image its neighbours are Fe at 1.80, F at 2.60, F at 2.66, F at 2.66, F at 3.03, Fe at 3.05 Å. The tries that converged had saddles at 1.274, 1.272 and 1.273 eV.

| Path (Å) | x | y | z | Energy (eV) |
| --- | --- | --- | --- | --- |
| 0.00 | 0.358 | 0.358 | 0.553 | 0.617 |
| 0.55 | 0.409 | 0.360 | 0.555 | 0.755 |
| 1.10 | 0.485 | 0.378 | 0.556 | 1.151 |
| 1.64 | 0.572 | 0.388 | 0.556 | 1.272 |
| 2.04 | 0.641 | 0.384 | 0.553 | 1.205 |
| 2.43 | 0.707 | 0.377 | 0.550 | 0.979 |
| 2.82 | 0.764 | 0.377 | 0.546 | 0.755 |
| 3.19 | 0.800 | 0.387 | 0.541 | 0.667 |
| 3.55 | 0.825 | 0.394 | 0.537 | 0.644 |

Hop 35 takes the ion from the site of atom 30 in cell [0 −1 0] to that of atom 11. At the highest image its neighbours are Fe at 1.79, F at 2.61, F at 2.62, O at 2.71, F at 2.94, Pd at 3.13 Å. The tries that converged had saddles at 1.081, 1.084 and 1.081 eV.

| Path (Å) | x | y | z | Energy (eV) |
| --- | --- | --- | --- | --- |
| 0.00 | 0.980 | -0.375 | 0.370 | 0.440 |
| 0.41 | 0.931 | -0.351 | 0.368 | 0.496 |
| 0.83 | 0.864 | -0.295 | 0.367 | 0.796 |
| 1.27 | 0.802 | -0.226 | 0.367 | 1.035 |
| 1.71 | 0.730 | -0.155 | 0.368 | 1.081 |
| 2.19 | 0.653 | -0.089 | 0.371 | 1.012 |
| 2.67 | 0.582 | -0.027 | 0.375 | 0.729 |
| 3.16 | 0.533 | 0.035 | 0.382 | 0.534 |
| 3.64 | 0.502 | 0.088 | 0.388 | 0.494 |

Hop 36 takes the ion from the site of atom 17 in cell [1 0 0] to that of atom 11. At the highest image its neighbours are Fe at 1.79, F at 2.46, F at 2.57, F at 2.58, Fe at 2.80, F at 3.17 Å. The tries that converged had saddles at 1.265, 1.263 and 1.266 eV.

| Path (Å) | x | y | z | Energy (eV) |
| --- | --- | --- | --- | --- |
| 0.00 | 1.031 | 0.042 | 0.399 | 0.439 |
| 0.54 | 0.971 | 0.067 | 0.396 | 0.476 |
| 1.07 | 0.894 | 0.100 | 0.391 | 0.618 |
| 1.61 | 0.797 | 0.124 | 0.388 | 1.016 |
| 2.16 | 0.702 | 0.133 | 0.388 | 1.263 |
| 2.59 | 0.633 | 0.131 | 0.387 | 1.179 |
| 3.03 | 0.569 | 0.127 | 0.386 | 0.905 |
| 3.48 | 0.516 | 0.117 | 0.386 | 0.586 |
| 3.93 | 0.495 | 0.106 | 0.387 | 0.528 |

Hop 37 takes the ion from the site of atom 25 in cell [1 −1 0] to that of atom 22. At the highest image its neighbours are Fe at 1.79, F at 2.61, F at 2.69, F at 2.69, Fe at 3.05, F at 3.10 Å. The tries that converged had saddles at 1.205, 1.205 and 1.204 eV.

| Path (Å) | x | y | z | Energy (eV) |
| --- | --- | --- | --- | --- |
| 0.00 | 1.312 | -0.119 | 0.524 | 0.617 |
| 0.43 | 1.284 | -0.093 | 0.523 | 0.665 |
| 0.86 | 1.230 | -0.027 | 0.521 | 0.924 |
| 1.29 | 1.171 | 0.047 | 0.520 | 1.140 |
| 1.72 | 1.104 | 0.122 | 0.520 | 1.204 |
| 2.18 | 1.025 | 0.196 | 0.522 | 1.116 |
| 2.65 | 0.948 | 0.265 | 0.525 | 0.833 |
| 3.12 | 0.889 | 0.334 | 0.530 | 0.628 |
| 3.60 | 0.853 | 0.384 | 0.536 | 0.593 |

Hop 38 takes the ion from the site of atom 29 in cell [1 0 0] to that of atom 18. At the highest image its neighbours are Fe at 1.79, F at 2.71, F at 2.78, O at 2.87, F at 2.89, Fe at 2.96 Å. The tries that converged had saddles at 1.210, 1.203 and 1.206 eV.

| Path (Å) | x | y | z | Energy (eV) |
| --- | --- | --- | --- | --- |
| 0.00 | 0.998 | 0.398 | 0.629 | 0.442 |
| 0.47 | 0.959 | 0.437 | 0.624 | 0.472 |
| 0.94 | 0.911 | 0.481 | 0.618 | 0.598 |
| 1.39 | 0.841 | 0.537 | 0.616 | 0.868 |
| 1.85 | 0.763 | 0.602 | 0.615 | 1.111 |
| 2.30 | 0.687 | 0.674 | 0.613 | 1.203 |
| 2.85 | 0.602 | 0.764 | 0.610 | 0.999 |
| 3.41 | 0.532 | 0.849 | 0.610 | 0.555 |
| 3.98 | 0.506 | 0.890 | 0.613 | 0.492 |

Hop 39 takes the ion from the site of atom 21 in cell [0 0 0] to that of atom 14. At the highest image its neighbours are Fe at 1.79, F at 2.62, F at 2.63, F at 2.64, F at 3.03, F at 3.10 Å. The tries that converged had saddles at 1.255, 1.255 and 1.254 eV.

| Path (Å) | x | y | z | Energy (eV) |
| --- | --- | --- | --- | --- |
| 0.00 | 0.582 | 0.753 | 0.964 | 0.598 |
| 0.50 | 0.593 | 0.707 | 0.958 | 0.645 |
| 1.00 | 0.601 | 0.641 | 0.951 | 0.856 |
| 1.51 | 0.591 | 0.570 | 0.947 | 1.171 |
| 2.01 | 0.584 | 0.492 | 0.944 | 1.254 |
| 2.46 | 0.591 | 0.415 | 0.944 | 1.179 |
| 2.90 | 0.606 | 0.337 | 0.944 | 0.943 |
| 3.35 | 0.618 | 0.269 | 0.947 | 0.640 |
| 3.80 | 0.614 | 0.238 | 0.948 | 0.586 |

Hop 40 takes the ion from the site of atom 20 in cell [0 0 0] to that of atom 6. At the highest image its neighbours are Fe at 1.80, F at 2.62, F at 2.66, F at 2.66, F at 2.81, Fe at 2.83 Å. The tries that converged had saddles at 1.302, 1.304 and 1.301 eV.

| Path (Å) | x | y | z | Energy (eV) |
| --- | --- | --- | --- | --- |
| 0.00 | 0.647 | 0.637 | 0.447 | 0.594 |
| 0.47 | 0.662 | 0.606 | 0.447 | 0.631 |
| 0.94 | 0.680 | 0.542 | 0.448 | 0.877 |
| 1.42 | 0.683 | 0.466 | 0.449 | 1.205 |
| 1.89 | 0.688 | 0.386 | 0.452 | 1.301 |
| 2.43 | 0.697 | 0.297 | 0.456 | 1.112 |
| 2.96 | 0.697 | 0.220 | 0.463 | 0.811 |
| 3.49 | 0.683 | 0.169 | 0.471 | 0.685 |
| 4.02 | 0.669 | 0.132 | 0.478 | 0.646 |

Hop 41 takes the ion from the site of atom 14 in cell [0 0 0] to that of atom 5. At the highest image its neighbours are Fe at 1.80, F at 2.63, F at 2.67, F at 2.67, Fe at 2.89, F at 2.89 Å. The tries that converged had saddles at 1.255, 1.258 and 1.256 eV.

| Path (Å) | x | y | z | Energy (eV) |
| --- | --- | --- | --- | --- |
| 0.00 | 0.616 | 0.242 | 0.948 | 0.639 |
| 0.63 | 0.568 | 0.269 | 0.948 | 0.719 |
| 1.25 | 0.475 | 0.353 | 0.948 | 1.118 |
| 1.85 | 0.375 | 0.446 | 0.951 | 1.255 |
| 2.30 | 0.300 | 0.513 | 0.954 | 1.137 |
| 2.74 | 0.231 | 0.577 | 0.958 | 0.857 |
| 3.18 | 0.182 | 0.630 | 0.966 | 0.700 |
| 3.62 | 0.146 | 0.674 | 0.973 | 0.624 |
| 4.05 | 0.118 | 0.710 | 0.978 | 0.599 |

Hop 42 takes the ion from the site of atom 32 in cell [0 0 0] to that of atom 10. At the highest image its neighbours are Fe at 1.78, F at 2.48, F at 2.58, F at 2.59, Fe at 2.86, F at 3.09 Å. The tries that converged had saddles at 1.270, 1.272 and 1.269 eV.

| Path (Å) | x | y | z | Energy (eV) |
| --- | --- | --- | --- | --- |
| 0.00 | 0.065 | 0.977 | 0.889 | 0.500 |
| 0.48 | 0.080 | 0.939 | 0.887 | 0.578 |
| 0.95 | 0.093 | 0.871 | 0.887 | 0.936 |
| 1.44 | 0.101 | 0.796 | 0.888 | 1.188 |
| 1.93 | 0.102 | 0.717 | 0.890 | 1.269 |
| 2.45 | 0.091 | 0.639 | 0.890 | 1.064 |
| 2.98 | 0.065 | 0.570 | 0.892 | 0.667 |
| 3.52 | 0.027 | 0.524 | 0.896 | 0.503 |
| 4.06 | -0.005 | 0.490 | 0.900 | 0.466 |

Hop 43 takes the ion from the site of atom 20 in cell [0 −1 0] to that of atom 6. At the highest image its neighbours are Fe at 1.79, F at 2.53, F at 2.61, F at 2.62, F at 2.87, Fe at 2.93 Å. The tries that converged had saddles at 1.428, 1.430 and 1.429 eV.

| Path (Å) | x | y | z | Energy (eV) |
| --- | --- | --- | --- | --- |
| 0.00 | 0.654 | -0.382 | 0.445 | 0.593 |
| 0.57 | 0.642 | -0.331 | 0.451 | 0.658 |
| 1.15 | 0.633 | -0.262 | 0.461 | 0.875 |
| 1.73 | 0.638 | -0.181 | 0.468 | 1.253 |
| 2.30 | 0.646 | -0.096 | 0.473 | 1.428 |
| 2.79 | 0.652 | -0.018 | 0.475 | 1.315 |
| 3.28 | 0.654 | 0.059 | 0.476 | 0.978 |
| 3.76 | 0.666 | 0.116 | 0.476 | 0.690 |
| 4.24 | 0.686 | 0.134 | 0.476 | 0.644 |

Hop 44 takes the ion from the site of atom 26 in cell [−1 1 0] to that of atom 9. At the highest image its neighbours are Fe at 1.79, F at 2.57, F at 2.61, F at 2.64, F at 2.81, Fe at 2.95 Å. The tries that converged had saddles at 1.416, 1.414 and 1.413 eV.

| Path (Å) | x | y | z | Energy (eV) |
| --- | --- | --- | --- | --- |
| 0.00 | -0.118 | 1.308 | 0.023 | 0.598 |
| 0.65 | -0.088 | 1.250 | 0.023 | 0.702 |
| 1.30 | 0.007 | 1.143 | 0.025 | 1.208 |
| 1.97 | 0.114 | 1.028 | 0.028 | 1.413 |
| 2.46 | 0.189 | 0.947 | 0.033 | 1.308 |
| 2.94 | 0.260 | 0.871 | 0.038 | 1.011 |
| 3.42 | 0.324 | 0.809 | 0.045 | 0.777 |
| 3.87 | 0.375 | 0.766 | 0.051 | 0.662 |
| 4.31 | 0.407 | 0.740 | 0.055 | 0.632 |

Hop 45 takes the ion from the site of atom 31 in cell [0 0 0] to that of atom 11. At the highest image its neighbours are Fe at 1.89, F at 2.44, Fe at 2.57, F at 2.60, F at 2.77, O at 3.02 Å. The tries that converged had saddles at 1.520, 1.520 and 1.103 eV.

| Path (Å) | x | y | z | Energy (eV) |
| --- | --- | --- | --- | --- |
| 0.00 | 0.757 | 0.366 | 0.322 | 0.440 |
| 0.63 | 0.768 | 0.326 | 0.326 | 0.494 |
| 1.27 | 0.790 | 0.256 | 0.337 | 0.761 |
| 1.92 | 0.805 | 0.187 | 0.351 | 1.011 |
| 2.57 | 0.798 | 0.141 | 0.366 | 0.953 |
| 3.22 | 0.715 | 0.144 | 0.372 | 1.103 |
| 4.00 | 0.607 | 0.136 | 0.376 | 0.779 |
| 4.78 | 0.519 | 0.127 | 0.382 | 0.149 |
| 5.56 | 0.484 | 0.118 | 0.386 | 0.048 |

Hop 46 takes the ion from the site of atom 32 in cell [0 0 0] to that of atom 28. At the highest image its neighbours are Pd at 2.00, Fe at 2.43, O at 2.68, F at 2.78, Pd at 2.98, F at 3.01 Å. The tries that converged had saddles at 1.381, 1.387 and 1.381 eV.

| Path (Å) | x | y | z | Energy (eV) |
| --- | --- | --- | --- | --- |
| 0.00 | 0.080 | 0.962 | 0.887 | 0.001 |
| 0.79 | 0.094 | 0.930 | 0.881 | 0.057 |
| 1.57 | 0.147 | 0.872 | 0.866 | 0.562 |
| 2.35 | 0.233 | 0.817 | 0.846 | 1.167 |
| 3.13 | 0.293 | 0.725 | 0.827 | 1.381 |
| 3.75 | 0.301 | 0.639 | 0.825 | 1.205 |
| 4.37 | 0.292 | 0.552 | 0.826 | 0.829 |
| 4.99 | 0.293 | 0.496 | 0.825 | 0.505 |
| 5.61 | 0.305 | 0.479 | 0.823 | 0.467 |

Hop 47 takes the ion from the site of atom 25 in cell [0 −1 0] to that of atom 6. At the highest image its neighbours are Fe at 1.89, F at 2.48, Fe at 2.53, F at 2.71, F at 2.75, F at 2.78 Å.

| Path (Å) | x | y | z | Energy (eV) |
| --- | --- | --- | --- | --- |
| 0.00 | 0.328 | -0.122 | 0.522 | 0.593 |
| 0.63 | 0.358 | -0.123 | 0.518 | 0.637 |
| 1.28 | 0.408 | -0.121 | 0.512 | 0.911 |
| 1.93 | 0.479 | -0.141 | 0.498 | 1.475 |
| 2.59 | 0.553 | -0.158 | 0.484 | 1.462 |
| 3.24 | 0.582 | -0.096 | 0.484 | 1.538 |
| 4.05 | 0.609 | 0.013 | 0.483 | 1.240 |
| 4.85 | 0.639 | 0.097 | 0.480 | 0.688 |
| 5.65 | 0.672 | 0.122 | 0.478 | 0.594 |

Hop 48 takes the ion from the site of atom 29 in cell [1 0 0] to that of atom 12. At the highest image its neighbours are Fe at 1.83, F at 2.49, F at 2.63, Fe at 2.71, F at 2.74, F at 2.80 Å. The tries that converged had saddles at 1.620, 1.617 and 1.621 eV.

| Path (Å) | x | y | z | Energy (eV) |
| --- | --- | --- | --- | --- |
| 0.00 | 1.032 | 0.340 | 0.631 | 0.528 |
| 0.72 | 1.047 | 0.391 | 0.624 | 0.604 |
| 1.45 | 1.055 | 0.462 | 0.613 | 0.799 |
| 2.19 | 1.054 | 0.555 | 0.599 | 1.108 |
| 2.93 | 1.043 | 0.682 | 0.593 | 1.617 |
| 3.41 | 1.042 | 0.761 | 0.592 | 1.358 |
| 3.89 | 1.033 | 0.842 | 0.592 | 0.775 |
| 4.38 | 1.006 | 0.905 | 0.593 | 0.540 |
| 4.88 | 0.987 | 0.943 | 0.593 | 0.495 |

Hop 49 takes the ion from the site of atom 31 in cell [0 0 0] to that of atom 15. At the highest image its neighbours are Pd at 2.00, Pd at 2.30, Pd at 2.35, Fe at 2.66, O at 2.77, Pd at 2.85 Å.

| Path (Å) | x | y | z | Energy (eV) |
| --- | --- | --- | --- | --- |
| 0.00 | 0.775 | 0.359 | 0.327 | 0.000 |
| 1.18 | 0.779 | 0.398 | 0.310 | 0.326 |
| 2.37 | 0.671 | 0.486 | 0.280 | 1.701 |
| 3.58 | 0.608 | 0.549 | 0.248 | 1.857 |
| 4.78 | 0.601 | 0.631 | 0.217 | 2.093 |
| 5.79 | 0.600 | 0.672 | 0.191 | 1.621 |
| 6.78 | 0.570 | 0.693 | 0.176 | 1.016 |
| 7.76 | 0.603 | 0.625 | 0.168 | 0.238 |
| 8.73 | 0.710 | 0.524 | 0.172 | 0.048 |

A hop's forward barrier is its saddle less its start, and its backward one the saddle less its end. The last column is the furthest that any other atom ends from where it began, which is large when the hop rearranges its surroundings.

| Hop | Length (Å) | Start (eV) | Saddle (eV) | End (eV) | Forward (eV) | Back (eV) | Steps | Others move (Å) |
| --- | --- | --- | --- | --- | --- | --- | --- | --- |
| 1 | 2.62 | 0.526 | 1.039 | 0.489 | 0.514 | 0.550 | 65 | 0.45 |
| 2 | 2.62 | 0.501 | 1.035 | 0.512 | 0.534 | 0.523 | 62 | 0.42 |
| 3 | 2.65 | 0.501 | 0.646 | 0.002 | 0.145 | 0.644 | 62 | 0.34 |
| 4 | 2.66 | 0.501 | 1.177 | 0.589 | 0.677 | 0.588 | 66 | 0.37 |
| 5 | 2.66 | 0.048 | 0.709 | 0.529 | 0.661 | 0.180 | 63 | 0.39 |
| 6 | 2.66 | 0.002 | 0.773 | 0.513 | 0.771 | 0.261 | 72 | 0.45 |
| 7 | 2.67 | 0.529 | 1.053 | 0.439 | 0.524 | 0.613 | 68 | 0.62 |
| 8 | 2.68 | 0.440 | 0.993 | 0.593 | 0.553 | 0.400 | 58 | 0.56 |
| 9 | 2.68 | 0.589 | 1.161 | 0.603 | 0.572 | 0.558 | 65 | 0.40 |
| 10 | 2.68 | 0.598 | 1.164 | 0.638 | 0.567 | 0.527 | 75 | 0.41 |
| 11 | 2.68 | 0.046 | 0.755 | 0.489 | 0.709 | 0.265 | 68 | 0.49 |
| 12 | 2.68 | 0.646 | 1.181 | 0.594 | 0.535 | 0.587 | 94 | 0.41 |
| 13 | 2.69 | 0.638 | 1.122 | 0.501 | 0.484 | 0.621 | 72 | 0.37 |
| 14 | 2.70 | 0.617 | 1.177 | 0.644 | 0.559 | 0.532 | 75 | 0.42 |
| 15 | 2.70 | 0.618 | 1.249 | 0.527 | 0.631 | 0.722 | 63 | 0.37 |
| 16 | 2.70 | 0.594 | 1.099 | 0.525 | 0.505 | 0.574 | 72 | 0.37 |
| 17 | 2.71 | 0.590 | 1.240 | 0.639 | 0.650 | 0.601 | 63 | 0.37 |
| 18 | 2.71 | 0.646 | 1.232 | 0.617 | 0.586 | 0.615 | 69 | 0.41 |
| 19 | 2.71 | 0.617 | 1.176 | 0.489 | 0.559 | 0.687 | 51 | 0.46 |
| 20 | 2.71 | 0.632 | 1.064 | 0.467 | 0.432 | 0.598 | 79 | 0.56 |
| 21 | 2.71 | 0.592 | 1.164 | 0.617 | 0.572 | 0.547 | 82 | 0.38 |
| 22 | 2.72 | 0.599 | 1.045 | 0.466 | 0.446 | 0.579 | 67 | 0.57 |
| 23 | 2.72 | 0.498 | 1.104 | 0.466 | 0.606 | 0.638 | 74 | 0.66 |
| 24 | 2.72 | 0.512 | 1.174 | 0.588 | 0.661 | 0.586 | 75 | 0.47 |
| 25 | 2.72 | 0.466 | 1.191 | 0.514 | 0.725 | 0.678 | 57 | 0.69 |
| 26 | 2.73 | 0.599 | 1.138 | 0.589 | 0.538 | 0.549 | 57 | 0.44 |
| 27 | 2.74 | 0.645 | 1.019 | 0.489 | 0.374 | 0.530 | 64 | 0.64 |
| 28 | 2.74 | 0.441 | 1.086 | 0.648 | 0.645 | 0.438 | 68 | 0.53 |
| 29 | 2.74 | 0.598 | 0.995 | 0.512 | 0.397 | 0.483 | 65 | 0.67 |
| 30 | 2.74 | 0.639 | 1.198 | 0.588 | 0.559 | 0.610 | 67 | 0.40 |
| 31 | 2.74 | 0.513 | 1.128 | 0.466 | 0.615 | 0.662 | 62 | 0.53 |
| 32 | 2.75 | 0.631 | 1.213 | 0.589 | 0.582 | 0.624 | 81 | 0.38 |
| 33 | 2.75 | 0.594 | 1.244 | 0.617 | 0.650 | 0.627 | 61 | 0.39 |
| 34 | 2.76 | 0.617 | 1.272 | 0.644 | 0.655 | 0.628 | 73 | 0.41 |
| 35 | 2.77 | 0.440 | 1.081 | 0.494 | 0.642 | 0.587 | 54 | 0.53 |
| 36 | 2.78 | 0.439 | 1.263 | 0.528 | 0.824 | 0.735 | 93 | 0.52 |
| 37 | 2.78 | 0.617 | 1.204 | 0.593 | 0.587 | 0.611 | 62 | 0.42 |
| 38 | 2.78 | 0.442 | 1.203 | 0.492 | 0.761 | 0.711 | 73 | 0.67 |
| 39 | 2.80 | 0.598 | 1.254 | 0.586 | 0.656 | 0.667 | 72 | 0.45 |
| 40 | 2.81 | 0.594 | 1.301 | 0.646 | 0.708 | 0.656 | 75 | 0.45 |
| 41 | 2.81 | 0.639 | 1.255 | 0.599 | 0.617 | 0.656 | 74 | 0.46 |
| 42 | 2.82 | 0.500 | 1.269 | 0.466 | 0.769 | 0.803 | 79 | 0.50 |
| 43 | 2.90 | 0.593 | 1.428 | 0.644 | 0.835 | 0.784 | 51 | 0.46 |
| 44 | 2.90 | 0.598 | 1.413 | 0.632 | 0.815 | 0.782 | 83 | 0.48 |
| 45 | 2.99 | 0.440 | 1.103 | 0.048 | 0.662 | 1.055 | 125 | 0.49 |
| 46 | 3.04 | 0.001 | 1.381 | 0.467 | 1.380 | 0.914 | 107 | 0.52 |
| 47 | 3.10 | 0.593 | 1.538 | 0.594 | 0.945 | 0.944 | 319 | 0.37 |
| 48 | 3.10 | 0.528 | 1.617 | 0.495 | 1.089 | 1.122 | 81 | 0.62 |
| 49 | 3.97 | 0.000 | 2.093 | 0.048 | 2.093 | 2.046 | 102 | 0.42 |

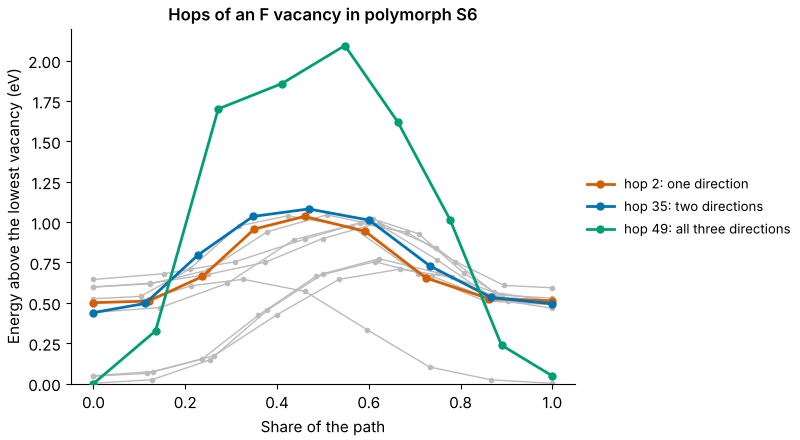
The energy along the ten lowest hops of an F vacancy in polymorph S6, and 2 more that open a way across, with a point for each image of the band. The coloured ones are those that first open a way across the crystal.

The ends also give a vacancy's energy on each kind of site. Where the lowest and highest differ, the vacancy can relax in more than one way.

| Atoms | Lowest end (eV) | Highest end (eV) |
| --- | --- | --- |
| 15 and 28 | 0.000 | 0.002 |
| 8 and 31 | 0.046 | 0.048 |
| 11 and 18 | 0.439 | 0.442 |
| 24 and 32 | 0.466 | 0.467 |
| 29 and 30 | 0.489 | 0.495 |
| 10 and 19 | 0.498 | 0.501 |
| 16 and 27 | 0.512 | 0.514 |
| 12 and 17 | 0.525 | 0.529 |
| 13 and 21 | 0.586 | 0.590 |
| 6 and 25 | 0.592 | 0.594 |
| 9 and 14 | 0.598 | 0.603 |
| 7 and 22 | 0.617 | 0.618 |
| 5 and 26 | 0.631 | 0.639 |
| 20 and 23 | 0.644 | 0.648 |

An easy hop may only rattle a vacancy between two sites. So the hops and their copies under the symmetry were added in order of their saddles, until they joined a site to its own image in another cell. That saddle, measured from the lowest vacancy, is the barrier to crossing the crystal.

| Crosses | Barrier (eV) | Set by hop |
| --- | --- | --- |
| along [1 −1 0] | 1.035 | 2 |
| within the (0 0 1) planes | 1.081 | 35 |
| in all three directions | 2.093 | 49 |

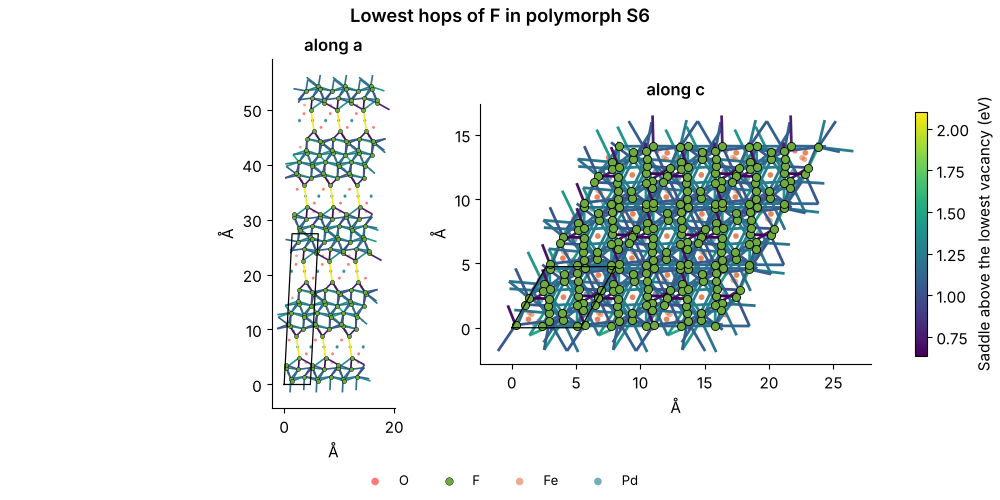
The F sites of polymorph S6 (outlined) and the hops between them whose saddles lie at most 2.09 eV above the lowest vacancy, drawn as straight lines and coloured by that height. They cross the crystal in all three directions. The black outline is the smallest cell (a, b, c = 5.37, 5.46, 27.46 Å; α, β, γ = 87°, 89°, 61°), whose axes needn't be the conventional cell's. Hops that overlap in projection may lie at different depths.

A vacancy's strain and charge reach its images, so the limiting hops were found again in 4×4×1 cells (800 sites, 18.7 Å wide). The largest of the changes in a hop's forward barrier, its backward barrier and its saddle's height above the band's lowest point is taken as the error, or 0.01 eV if it's less.

| Hop | The band's energies in the larger box (eV) | Forward and back there (eV) | In the first box (eV) |
| --- | --- | --- | --- |
| 2 | 0.000, 0.025, 0.206, 0.471, 0.546, 0.451, 0.156, 0.031, 0.017 | 0.546, 0.529 | 0.534, 0.523 |
| 35 | 0.000, 0.143, 0.547, 0.623, 0.584, 0.410, 0.165, 0.061, 0.032 | 0.623, 0.592 | 0.642, 0.587 |
| 49 | 0.000, 0.106, 0.640, 1.527, 1.868, 2.106, 1.944, 0.688, 0.048 | 2.106, 2.058 | 2.093, 2.046 |

An F vacancy crosses the crystal along [1 −1 0] over 1.04 ± 0.01 eV, within the (0 0 1) planes over 1.08 ± 0.02 eV and in all three directions over 2.09 ± 0.01 eV. The error is the change in the limiting hop's own barrier in a larger box,
  though a way in more directions may need an earlier row's hop too, and share its error. It leaves out any change in that hop's height above the lowest vacancy, and the potential's own error.

With no vacancies put in, no diffusion of F through the framework was resolved in 40 ps at up to 1175 K.

No run with vacancies was made.

In the bands of F the potential warned, for 78% of the configurations, that its answers are less reliable.

